# Simulated properties of SrVPo3, polymorph S7

The nominal charges in SrVPo3 are Sr +2, V +4 and Po -2. A structure search gave the polymorphs and their orderings their names. PET-MAD and PET-OMat are open learned potentials, and are named wherever they're used. Our DFT code, like VASP, is a plane-wave DFT code. These logs supplement a report on the compound, whose other calculations supply the inputs that aren't derived here.

S7, an ordered state, as partly relaxed in r²SCAN+rVV10 with no U, in fractional coordinates:
P1; a 6.633, b 6.782, c 15.828, α 101.2, β 93.9, γ 90.4
Sr 0.674 0.944 0.887
Sr 0.220 0.058 0.114
Sr 0.180 0.442 0.893
Sr 0.722 0.574 0.116
V 0.282 0.095 0.454
V 0.539 0.402 0.544
V 0.774 0.100 0.456
V 0.040 0.404 0.543
Po 0.771 0.480 0.411
Po 0.504 0.938 0.309
Po 0.998 0.919 0.314
Po 0.721 0.073 0.104
Po 0.309 0.552 0.687
Po 0.552 0.022 0.590
Po 0.271 0.478 0.410
Po 0.174 0.952 0.898
Po 0.811 0.593 0.680
Po 0.053 0.026 0.589
Po 0.680 0.438 0.895
Po 0.224 0.548 0.112
Sr has 6 or 7 Po at 3.30–3.90 Å; V has 5 Po at 2.78–2.87 Å; V–V contacts of 2.79–2.86 Å.
By those neighbours, the Sr polyhedra share corners, edges and faces with one another and form sheets; the V polyhedra share edges with one another and form chains. All the bonds between cations and anions together form a three-dimensional network.

A calculation below may use another cell or other axes, or relax the structure again.

## Magnetism of SrVPo3, polymorph S7

These runs look for the magnetic ground state. They fix a Hubbard U, try several fillings of the open shells, and go on to compare spin orders where there are any to compare.

Starting structure, polymorph S7, from a relaxation in r²SCAN+rVV10 that didn't meet its tolerances
atoms  volume (Å³ an atom)
20     34.837

Our DFT code, linear response in r²SCAN+U, polymorph S7, in a first state, with U in = V 4.0 eV, cell repeated 1×1×1
Crystal: 20 atoms, lattice volume = 696.733 Å³
V (atom 0 and its equivalents): n₀ = 3.6495, χ₀ = -0.3471 eV⁻¹, χ = -0.1459 eV⁻¹, U = 3.989 eV
V (atom 1 and its equivalents): n₀ = 3.6932, χ₀ = -0.3555 eV⁻¹, χ = -0.1448 eV⁻¹, U = 4.109 eV
V (atom 2 and its equivalents): n₀ = 3.6780, χ₀ = -0.3612 eV⁻¹, χ = -0.1454 eV⁻¹, U = 4.131 eV
V (atom 3 and its equivalents): n₀ = 3.6802, χ₀ = -0.3705 eV⁻¹, χ = -0.1473 eV⁻¹, U = 4.105 eV

Our DFT code, linear response in r²SCAN+U, polymorph S7, in the lowest state of the search below, with U in = V 4.08 eV, cell repeated 1×1×1
Crystal: 20 atoms, lattice volume = 696.733 Å³
V (atom 0 and its equivalents): n₀ = 3.6450, χ₀ = -0.3394 eV⁻¹, χ = -0.1447 eV⁻¹, U = 3.982 eV
V (atom 1 and its equivalents): n₀ = 3.6885, χ₀ = -0.3483 eV⁻¹, χ = -0.1438 eV⁻¹, U = 4.099 eV
V (atom 2 and its equivalents): n₀ = 3.6736, χ₀ = -0.3589 eV⁻¹, χ = -0.1449 eV⁻¹, U = 4.134 eV
V (atom 3 and its equivalents): n₀ = 3.6756, χ₀ = -0.3620 eV⁻¹, χ = -0.1461 eV⁻¹, U = 4.097 eV



Occupation-matrix control in r²SCAN+U, polymorph S7, V with 1 electrons: 5 of 5 starts converged (the shell has 5 high-spin fillings), and the lowest 5 are listed. Heights are counted from the state that the search began with, which lies below them all
start            above lowest (eV an ion)  gap (eV)  moments (μB)
↑ xy, ↓ none     0.0007                    0.00      V |m| 2.60 to 2.62 Po |m| 0.09 to 0.27
↑ xz, ↓ none     0.0041                    0.00      V |m| 2.63 to 2.70 Po |m| 0.08 to 0.30
↑ yz, ↓ none     0.0230                    0.00      V |m| 2.64 to 2.78 Po |m| 0.09 to 0.28
↑ x2-y2, ↓ none  0.0315                    0.00      V |m| 2.75 to 2.78 Po |m| 0.08 to 0.26
↑ z2, ↓ none     0.0316                    0.00      V |m| 2.75 to 2.78 Po |m| 0.08 to 0.26

The routes to the ground state at that U, polymorph S7. Each is named for its start, which the run is free to leave. The fillings tried have the nominal charge's count of electrons, or one within an electron of it. Where none of them beat the state that the search began with, an element's lowest filling is that state's
route                          E (eV)         gap (eV)  moments (μB)
lowest of all                  -228749.7594   0.0       V +2.64,+2.65,-2.63,-2.62 Po |m| 0.01 to 0.20
each element's lowest filling  -228749.33754  0.0       V +2.61,+2.63,+2.62,+2.61 Po |m| 0.09 to 0.27
Our code's search              -228749.7594   0.0       V +2.64,+2.65,-2.63,-2.62 Po |m| 0.01 to 0.20
U-ramping                      not converged            none

Unlike fillings after relaxation of the cell and atoms in r²SCAN+U+D4, polymorph S7. The spin orders are calculated on filling 2
state      atoms  volume (Å³ an atom)  space group  E (eV)         gap (eV)  moments (μB)
filling 1  20     34.339               P1           -228763.28699  0.0       V +2.81,+2.82,+2.82,+2.82
filling 2  20     34.343               P1           -228763.28747  0.0       V +2.81,+2.82,+2.81,+2.82

The primitive cell to which the supercells and wavevectors below refer, and its spins, polymorph S7
a =   6.8369   0.0061   0.5679  (Å; length 6.860)
b =  -0.0372   6.1097   0.5416  (Å; length 6.134)
c =   0.2072  -1.5317  16.3241  (Å; length 16.397)
element  fractional position   moment (μB)
V        0.3265 0.0014 0.4188  +2.81
V        0.5354 0.5027 0.5812  +2.82
V        0.8346 0.0016 0.4191  +2.81
V        0.0490 0.5030 0.5814  +2.82

Our DFT code, HSE06, polymorph S7, the lowest order, run in supercell 100/011/003
Crystal: 60 atoms, lattice volume = 2060.606 Å³
Magnetization: 0.0000 μB (570.0000 up, 570.0000 down)
Absolute magnetization: 39.3639 μB (∫|ρ↑−ρ↓|, with the PAW one-centre terms)
E sigma→0 (E₀):  -685803.399531 eV

Our DFT code, HSE06, polymorph S7, a rival (uudduddudduu in 100/011/003), run in supercell 100/011/003
Crystal: 60 atoms, lattice volume = 2060.606 Å³
Magnetization: 0.0000 μB (570.0000 up, 570.0000 down)
Absolute magnetization: 39.3601 μB (∫|ρ↑−ρ↓|, with the PAW one-centre terms)
E sigma→0 (E₀):  -685803.406313 eV

The lowest order after its own relaxation in r²SCAN+U+D4, polymorph S7. A supercell has its own k-mesh, so this energy doesn't compare with the primitive cell's
state         atoms  volume (Å³ an atom)  space group  E (eV)         gap (eV)  moments (μB)
lowest order  60     34.307               P1           -686290.36395  0.0       V |m| 2.83 to 2.85



Our DFT code, the lowest of the runs with spin–orbit coupling, polymorph S7. Fully relativistic potentials give this energy a zero of its own.
r²SCAN+U gives a shell that isn't half full too little orbital moment, in an f shell by several times, so its orbital and total moments here are unreliable
Magnetization: |M| = 0.0014 μB,  M = (-0.0002, -0.0002, +0.0014) μB
E sigma→0 (E₀):  -683983.825741 eV
--- Hubbard shell moments (per corrected site; Tr N in electrons; μ in μ_B) ---
  shell 0 (V): Tr N=3.5452  μ_S=(+2.1656, +2.1668, -0.0006)  μ_L=(+0.0228, +0.0233, +0.0039)  μ=(+2.1884, +2.1900, +0.0033)
  shell 1 (V): Tr N=3.5585  μ_S=(+2.1669, +2.1668, -0.0011)  μ_L=(+0.0292, +0.0296, +0.0040)  μ=(+2.1961, +2.1964, +0.0029)
  shell 2 (V): Tr N=3.5584  μ_S=(-2.1673, -2.1669, +0.0010)  μ_L=(-0.0290, -0.0295, -0.0053)  μ=(-2.1963, -2.1964, -0.0042)
  shell 3 (V): Tr N=3.5450  μ_S=(-2.1659, -2.1667, +0.0011)  μ_L=(-0.0224, -0.0225, -0.0075)  μ=(-2.1882, -2.1892, -0.0064)
  shell 4 (V): Tr N=3.5486  μ_S=(-2.1777, -2.1780, -0.0003)  μ_L=(-0.0245, -0.0227, -0.0022)  μ=(-2.2022, -2.2006, -0.0025)
  (the other shells' lines are left out)

On the structure relaxed in HSE06+D4, polymorph S7 (60 atoms, P1, 31.764 Å³ an atom). The gaps are between the points of a coarse k-mesh, and so are upper limits
method and order          E (eV)         gap (eV)  net moment (μB)  moments (μB)
HSE06+D4, lowest order    -685831.39838  0.0       0.0              V |m| 2.69 to 2.72
HSE06+D4, parallel spins  -685830.15846  0.0       36.0             V |m| 2.69 to 2.71

### Limits

An order is the lowest only among the collinear ones that were tried, and on the one state of the open shells that they started from. Any temperature is for classical spins with fitted couplings. For an open f shell that isn't half filled, those leave out the shell's large anisotropy, and the temperature is no prediction.

## Thermal expansion and heat capacity of polymorph S7

The potential here is PET-MAD (pet-mad-s v1.6.0), an open one that learned r²SCAN and covers these elements. It has no spin–orbit coupling, and no bar covers that. Po is given a mass of 208.98, and the heat and damage of radioactive decay are left out.

A harmonic crystal doesn't expand. A real one does because its frequencies change with strain, so that straining it can lower the phonons' free energy at the cost of some elastic energy. Two routes are taken. The first expands to first order about the static structure, which gives every direction. The second finds the least of the free energy over several volumes, which also gives the bulk modulus against temperature, but it keeps the static shape of the cell at each volume. Neither includes the change of frequency that the phonons' own amplitudes bring.

### Polymorph S7

The structure (P1, 20 atoms) was taken from DFT and relaxed again in PET-MAD, since phonons need a structure at rest in the forces that are used. Its volume went from 34.837 to 34.953 Å³ per atom, a change of 0.3%, and the furthest that an atom moved within the cell was 0.364 Å. The conventional cell is then a = 6.693, b = 6.798 and c = 15.837 Å, with α = 102.5°, β = 96.3° and γ = 89.8°. A shaken copy fell 1.5 meV per atom lower than the unshaken one had relaxed to, ending in P1, and that copy is the one used.

The force constants come from moving each of the 20 atoms of the primitive cell by ±0.02 Å along three axes, in a supercell of 160 atoms whose shortest repeat is 18.5 Å. On a mesh of 12×12×6 wave vectors, which avoids Γ, the frequencies reach 8.18 THz and average 3.04 THz. The lowest is 0.06 THz, so none is imaginary.

The mesh's modes are spread as follows, per atom of the crystal. Each mode is divided among the elements by their shares of its kinetic energy.

| Frequency (THz) | All | V | Sr | Po |
| --- | --- | --- | --- | --- |
| 0.00 to 0.27 | 0.0096 | 0.0008 | 0.0007 | 0.0082 |
| 0.27 to 0.55 | 0.0587 | 0.0044 | 0.0034 | 0.0509 |
| 0.55 to 0.82 | 0.1090 | 0.0048 | 0.0094 | 0.0948 |
| 0.82 to 1.09 | 0.1947 | 0.0060 | 0.0216 | 0.1672 |
| 1.09 to 1.36 | 0.2750 | 0.0062 | 0.0394 | 0.2295 |
| 1.36 to 1.64 | 0.2362 | 0.0054 | 0.0280 | 0.2028 |
| 1.64 to 1.91 | 0.1751 | 0.0045 | 0.0162 | 0.1544 |
| 1.91 to 2.18 | 0.2118 | 0.0122 | 0.0139 | 0.1856 |
| 2.18 to 2.45 | 0.1406 | 0.0039 | 0.0119 | 0.1248 |
| 2.45 to 2.73 | 0.2519 | 0.0047 | 0.0987 | 0.1484 |
| 2.73 to 3.00 | 0.1777 | 0.0021 | 0.0635 | 0.1121 |
| 3.00 to 3.27 | 0.2523 | 0.0044 | 0.0872 | 0.1608 |
| 3.27 to 3.54 | 0.0847 | 0.0003 | 0.0465 | 0.0379 |
| 3.54 to 3.82 | 0.1519 | 0.0004 | 0.0966 | 0.0548 |
| 3.82 to 4.09 | 0.0417 | 0.0000 | 0.0362 | 0.0054 |
| 4.09 to 4.36 | 0.0304 | 0.0037 | 0.0238 | 0.0030 |
| 4.36 to 4.64 | 0.0154 | 0.0110 | 0.0028 | 0.0015 |
| 4.64 to 4.91 | 0.0083 | 0.0076 | 0.0000 | 0.0007 |
| 4.91 to 5.18 | 0.0167 | 0.0146 | 0.0000 | 0.0021 |
| 5.18 to 5.45 | 0.0250 | 0.0221 | 0.0000 | 0.0029 |
| 5.45 to 5.73 | 0.0250 | 0.0218 | 0.0000 | 0.0032 |
| 5.73 to 6.00 | 0.0451 | 0.0387 | 0.0000 | 0.0064 |
| 6.00 to 6.27 | 0.0632 | 0.0556 | 0.0001 | 0.0075 |
| 6.27 to 6.54 | 0.0098 | 0.0089 | 0.0000 | 0.0010 |
| 6.54 to 6.82 | 0.1131 | 0.1035 | 0.0000 | 0.0095 |
| 6.82 to 7.09 | 0.0896 | 0.0845 | 0.0000 | 0.0050 |
| 7.09 to 7.36 | 0.0333 | 0.0302 | 0.0000 | 0.0031 |
| 7.36 to 7.63 | 0.0833 | 0.0726 | 0.0000 | 0.0107 |
| 7.63 to 7.91 | 0.0292 | 0.0258 | 0.0000 | 0.0034 |
| 7.91 to 8.18 | 0.0417 | 0.0393 | 0.0000 | 0.0023 |

#### Heat capacity and entropy

With x = hν/kT, a mode adds k·x²eˣ/(eˣ − 1)² to the heat capacity, k[x/(eˣ − 1) − ln(1 − e⁻ˣ)] to the entropy, and hν/2 + kT ln(1 − e⁻ˣ) to the free energy. These are averaged over the mesh, and given per atom. The mean square frequency is 13.41 THz², which corresponds to a Debye temperature of (h/k)·√(5⟨ν²⟩/3) = 227 K.

| T (K) | Free energy (meV) | Energy (meV) | Entropy (k) | Cv (k) | Cv (J/(g K)) |
| --- | --- | --- | --- | --- | --- |
| 0 | 18.88 | 18.88 | 0.0000 | 0.0000 | 0.0000 |
| 30 | 18.26 | 20.03 | 0.6865 | 1.0965 | 0.0595 |
| 40 | 17.51 | 21.14 | 1.0534 | 1.4552 | 0.0790 |
| 50 | 16.44 | 22.51 | 1.4089 | 1.7298 | 0.0939 |
| 75 | 12.53 | 26.78 | 2.2047 | 2.1823 | 0.1185 |
| 100 | 7.04 | 31.78 | 2.8717 | 2.4447 | 0.1328 |
| 125 | 0.23 | 37.24 | 3.4358 | 2.6052 | 0.1415 |
| 150 | −7.71 | 42.97 | 3.9205 | 2.7078 | 0.1471 |
| 200 | −26.39 | 54.91 | 4.7174 | 2.8238 | 0.1534 |
| 250 | −48.13 | 67.22 | 5.3546 | 2.8832 | 0.1566 |
| 300 | −72.38 | 79.72 | 5.8835 | 2.9172 | 0.1584 |
| 350 | −98.72 | 92.34 | 6.3349 | 2.9383 | 0.1596 |
| 400 | −126.88 | 105.03 | 6.7282 | 2.9522 | 0.1603 |
| 450 | −156.64 | 117.78 | 7.0765 | 2.9619 | 0.1609 |
| 500 | −187.81 | 130.55 | 7.3890 | 2.9689 | 0.1612 |
| 600 | −253.89 | 156.18 | 7.9312 | 2.9781 | 0.1617 |
| 700 | −324.27 | 181.87 | 8.3907 | 2.9837 | 0.1620 |
| 800 | −398.33 | 207.60 | 8.7894 | 2.9873 | 0.1622 |
| 900 | −475.62 | 233.35 | 9.1414 | 2.9898 | 0.1624 |
| 1000 | −555.77 | 259.12 | 9.4565 | 2.9916 | 0.1625 |

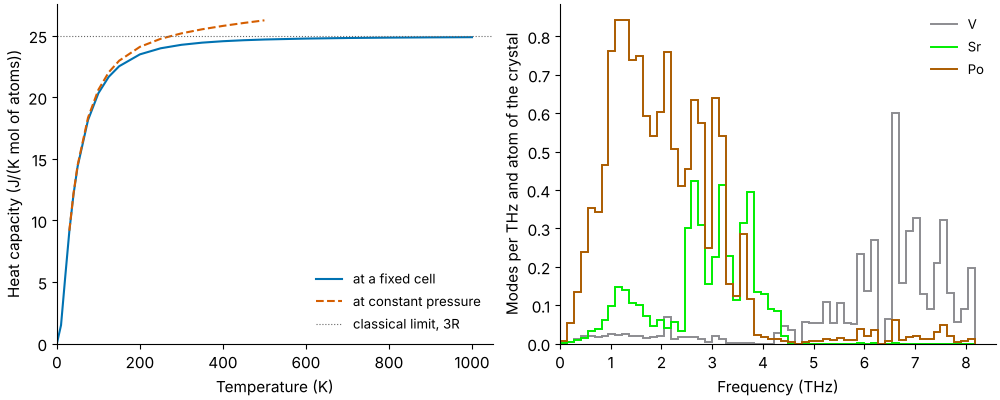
The lattice's heat capacity in S7 (left), and the density of the phonons from which it comes, divided among the elements by their shares of each mode's kinetic energy (right). The curve at constant pressure ends before the strain from warming passes 1.7% in the mean or 3% in one direction.

#### Stiffness

The cell was strained by ±0.6% in each of the six Voigt directions, with shears as engineering strains, and its atoms were relaxed each time. x, y and z are the Cartesian axes in which the conventional cell's unit vectors are a = (1.000, 0.005, −0.021), b = (−0.002, 1.000, −0.011), c = (−0.089, −0.206, 0.975). Stresses are in GPa, and positive in tension.

| Strain | xx | yy | zz | yz | xz | xy | Energy (meV/atom) | Largest shift (Å) |
| --- | --- | --- | --- | --- | --- | --- | --- | --- |
| +xx | 0.471 | 0.088 | 0.072 | −0.001 | −0.006 | −0.002 | 0.312 | 0.013 |
| −xx | −0.598 | −0.067 | −0.100 | 0.026 | −0.007 | 0.012 | −2.030 | 0.028 |
| +yy | 0.087 | 0.258 | 0.072 | −0.008 | 0.003 | −0.013 | 0.172 | 0.016 |
| −yy | −0.089 | −0.289 | −0.067 | 0.008 | −0.003 | 0.012 | 0.186 | 0.014 |
| +zz | 0.078 | 0.052 | 0.088 | 0.016 | −0.001 | 0.005 | 0.061 | 0.032 |
| −zz | −0.074 | −0.074 | −0.105 | −0.013 | 0.001 | −0.005 | 0.071 | 0.027 |
| +yz | −0.002 | −0.009 | 0.010 | 0.025 | −0.001 | −0.001 | 0.017 | 0.012 |
| −yz | 0.002 | 0.007 | −0.011 | −0.026 | 0.001 | 0.000 | 0.017 | 0.012 |
| +xz | −0.006 | 0.002 | −0.002 | −0.001 | 0.026 | 0.010 | 0.018 | 0.015 |
| −xz | 0.006 | −0.004 | −0.002 | 0.001 | −0.027 | −0.010 | 0.017 | 0.015 |
| +xy | −0.002 | −0.018 | 0.005 | −0.001 | 0.010 | 0.046 | 0.029 | 0.013 |
| −xy | 0.000 | 0.008 | −0.003 | 0.000 | −0.010 | −0.045 | 0.029 | 0.013 |

Each column of the stiffness is the difference between two such stresses over 0.012. So C₁₁ = (0.471 − (−0.598))/0.012 = 89.1 GPa. Making the matrix symmetric and giving it the relaxed structure's symmetry changes no entry by more than 1.0 GPa.

| C (GPa) | xx | yy | zz | yz | xz | xy |
| --- | --- | --- | --- | --- | --- | --- |
| xx | 89.1 | 13.8 | 13.5 | −1.3 | −0.5 | −0.7 |
| yy | 13.8 | 45.6 | 11.1 | −1.3 | 0.5 | −2.1 |
| zz | 13.5 | 11.1 | 16.1 | 2.0 | −0.1 | 0.8 |
| yz | −1.3 | −1.3 | 2.0 | 4.3 | −0.1 | −0.1 |
| xz | −0.5 | 0.5 | −0.1 | −0.1 | 4.4 | 1.6 |
| xy | −0.7 | −2.1 | 0.8 | −0.1 | 1.6 | 7.6 |

Its least eigenvalue is 3.4 GPa, so it resists every strain. Its inverse is the compliance S, and one over the sum of S's upper left nine entries is the static bulk modulus under even pressure, 14.8 GPa.

#### Grüneisen parameters

The force constants were calculated again in each of the twelve strained cells. A mode with eigenvector e and angular frequency ω then has γᵢ = −⟨e|∂D/∂εᵢ|e⟩/(2ω²) = −∂ln ω/∂εᵢ, where D is the dynamical matrix, and its volume parameter is the mean of γ along x, y and z. The optical modes at Γ are these. Modes within 0.005 THz share their mean. No separate long-range electric term is added to the phonons, so the splitting of longitudinal from transverse optical modes is missing at Γ and rough near it.

| Mode | THz | Mostly | γ xx | γ yy | γ zz | γ volume |
| --- | --- | --- | --- | --- | --- | --- |
| 4 | 0.35 | Po 78% | −6.06 | 5.79 | 9.79 | 3.17 |
| 5 | 0.37 | Po 78% | 3.32 | 6.01 | 9.44 | 6.26 |
| 6 | 0.65 | Po 96% | 13.83 | 17.02 | −1.02 | 9.94 |
| 7 | 0.85 | Po 76% | −0.78 | 3.66 | 3.32 | 2.07 |
| 8 | 0.91 | Po 75% | −2.55 | 7.44 | −4.92 | −0.01 |
| 9 | 0.99 | Po 81% | 0.59 | 0.98 | −0.01 | 0.52 |
| 10 | 1.04 | Po 92% | 5.83 | 3.53 | 0.32 | 3.23 |
| 11 | 1.09 | Po 86% | −0.56 | 2.20 | 1.00 | 0.88 |
| 12 | 1.13 | Po 88% | −0.56 | 2.77 | 1.76 | 1.32 |
| 13 | 1.18 | Po 72% | −3.49 | 0.57 | 1.08 | −0.62 |
| 14 | 1.22 | Po 78% | 0.80 | −0.38 | 1.54 | 0.65 |
| 15 | 1.24 | Po 71% | 0.37 | 1.36 | 1.69 | 1.14 |
| 16 | 1.26 | Po 76% | −1.30 | 0.85 | 1.23 | 0.26 |
| 17 | 1.35 | Po 95% | 2.96 | 5.43 | −2.71 | 1.90 |
| 18 | 1.37 | Po 95% | 1.53 | 5.51 | −2.45 | 1.53 |
| 19 | 1.50 | Po 79% | −1.53 | 1.82 | −0.78 | −0.17 |
| 20 | 1.55 | Po 99% | −1.98 | 2.07 | 1.01 | 0.37 |
| 21 | 1.58 | Po 72% | 0.63 | −1.39 | 0.57 | −0.06 |
| 22 | 1.60 | Po 94% | −0.04 | 3.54 | 3.65 | 2.39 |
| 23 | 1.63 | Po 77% | −0.07 | 0.51 | 1.57 | 0.67 |
| 24 | 1.73 | Po 96% | −0.35 | 1.36 | 0.35 | 0.45 |
| 25 | 1.83 | Po 99% | −1.57 | 1.63 | 1.48 | 0.51 |
| 26 | 2.12 | Po 86% | 5.82 | −0.49 | −0.82 | 1.50 |
| 27 | 2.17 | Po 87% | 5.84 | 0.22 | −1.14 | 1.64 |
| 28 | 2.38 | Po 88% | −2.15 | 0.19 | −0.04 | −0.66 |
| 29 | 2.58 | Sr 73% | −1.45 | 0.29 | 2.09 | 0.31 |
| 30 | 2.61 | Sr 64% | −1.56 | −0.63 | 2.05 | −0.05 |
| 31 | 2.67 | Po 81% | −3.22 | −0.10 | 0.26 | −1.02 |
| 32 | 2.74 | Sr 71% | −2.10 | −0.05 | 0.29 | −0.62 |
| 33 | 2.81 | Sr 55% | −0.21 | −0.96 | 0.61 | −0.19 |
| 34 | 2.85 | Po 95% | 1.41 | 0.30 | 0.23 | 0.65 |
| 35 | 2.87 | Po 95% | 1.57 | 0.28 | 0.21 | 0.69 |
| 36 | 3.13 | Po 91% | 2.74 | 0.77 | 0.21 | 1.24 |
| 37 | 3.15 | Po 75% | 1.39 | 2.71 | 0.08 | 1.39 |
| 38 | 3.16 | Po 90% | 0.40 | 3.39 | 0.13 | 1.31 |
| 39 | 3.17 | Po 54% | 0.40 | 3.39 | 0.13 | 1.31 |
| 40 | 3.21 | Sr 65% | −0.74 | 7.72 | −0.05 | 2.31 |
| 41 | 3.31 | Sr 75% | 0.13 | 7.90 | −0.30 | 2.58 |
| 42 | 3.40 | Sr 71% | −0.01 | 7.29 | −0.12 | 2.39 |
| 43 | 3.56 | Sr 70% | 7.46 | −0.43 | −0.31 | 2.24 |
| 44 | 3.60 | Sr 68% | 7.34 | −0.54 | −0.35 | 2.15 |
| 45 | 3.63 | Po 98% | 1.91 | 0.29 | 0.33 | 0.84 |
| 46 | 3.65 | Po 98% | 2.54 | 0.23 | 0.39 | 1.05 |
| 47 | 3.68 | Sr 74% | 7.04 | 0.37 | −0.30 | 2.37 |
| 48 | 3.76 | Sr 72% | 6.83 | 0.26 | −0.31 | 2.26 |
| 49 | 4.38 | V 87% | −1.82 | −1.18 | 0.42 | −0.86 |
| 50 | 5.00 | V 88% | −0.83 | 0.57 | 0.49 | 0.08 |
| 51 | 6.02 | V 87% | 0.32 | 0.50 | 0.49 | 0.44 |
| 52 | 6.19 | V 89% | 0.24 | 0.31 | 0.52 | 0.36 |
| 53 | 6.57 | V 87% | −1.03 | 0.03 | 0.06 | −0.31 |
| 54 | 6.60 | V 94% | 1.76 | 0.10 | −0.15 | 0.57 |
| 55 | 6.72 | V 94% | 1.12 | −0.40 | −0.10 | 0.21 |
| 56 | 6.91 | V 95% | −1.67 | −0.87 | −0.17 | −0.90 |
| 57 | 7.10 | V 89% | −0.89 | −0.31 | −0.11 | −0.43 |
| 58 | 7.16 | V 89% | −0.74 | −0.26 | −0.09 | −0.36 |
| 59 | 7.38 | V 85% | −1.29 | 0.17 | 0.24 | −0.29 |
| 60 | 8.18 | V 95% | −2.23 | 0.28 | 0.31 | −0.54 |

Over the whole mesh, with the branches numbered by frequency at each wave vector:

| Branch | Range (THz) | Mean γ | Its standard deviation | Heat capacity at 300 K (k) | Mostly |
| --- | --- | --- | --- | --- | --- |
| 1 | 0.06 to 0.75 | 6.60 | 4.56 | 0.986 | Po 89% |
| 2 | 0.14 to 0.86 | 5.35 | 2.05 | 0.999 | Po 90% |
| 3 | 0.22 to 0.90 | 4.59 | 2.10 | 0.999 | Po 88% |
| 4 | 0.36 to 1.00 | 3.59 | 2.36 | 0.999 | Po 84% |
| 5 | 0.39 to 1.08 | 3.43 | 2.24 | 0.998 | Po 83% |
| 6 | 0.51 to 1.12 | 2.91 | 1.47 | 0.998 | Po 85% |
| 7 | 0.77 to 1.16 | 2.12 | 0.75 | 0.998 | Po 86% |
| 8 | 0.93 to 1.21 | 1.31 | 1.01 | 0.997 | Po 84% |
| 9 | 1.01 to 1.26 | 1.17 | 0.61 | 0.997 | Po 84% |
| 10 | 1.06 to 1.33 | 1.13 | 0.99 | 0.997 | Po 84% |
| 11 | 1.09 to 1.39 | 1.16 | 0.73 | 0.997 | Po 85% |
| 12 | 1.14 to 1.50 | 1.02 | 0.64 | 0.996 | Po 83% |
| 13 | 1.17 to 1.55 | 1.02 | 0.71 | 0.996 | Po 85% |
| 14 | 1.21 to 1.61 | 1.16 | 0.58 | 0.996 | Po 85% |
| 15 | 1.24 to 1.81 | 1.25 | 0.62 | 0.995 | Po 86% |
| 16 | 1.26 to 1.89 | 1.03 | 0.56 | 0.995 | Po 85% |
| 17 | 1.33 to 1.97 | 1.12 | 0.55 | 0.995 | Po 85% |
| 18 | 1.38 to 2.00 | 1.22 | 0.53 | 0.994 | Po 86% |
| 19 | 1.46 to 2.05 | 0.96 | 0.60 | 0.994 | Po 86% |
| 20 | 1.52 to 2.06 | 1.22 | 0.60 | 0.993 | Po 87% |
| 21 | 1.57 to 2.19 | 0.86 | 0.55 | 0.993 | Po 90% |
| 22 | 1.59 to 2.22 | 0.86 | 0.45 | 0.992 | Po 88% |
| 23 | 1.64 to 2.23 | 1.03 | 0.31 | 0.992 | Po 87% |
| 24 | 1.71 to 2.27 | 0.96 | 0.41 | 0.991 | Po 90% |
| 25 | 1.82 to 2.30 | 0.87 | 0.36 | 0.991 | Po 89% |
| 26 | 2.09 to 2.34 | 1.10 | 0.46 | 0.990 | Po 87% |
| 27 | 2.13 to 2.41 | 1.03 | 0.38 | 0.989 | Po 86% |
| 28 | 2.27 to 2.44 | 0.00 | 0.36 | 0.988 | Po 90% |
| 29 | 2.40 to 2.58 | 0.52 | 0.38 | 0.987 | Po 59% |
| 30 | 2.45 to 2.62 | 0.67 | 0.33 | 0.986 | Po 56% |
| 31 | 2.52 to 2.68 | 0.22 | 0.76 | 0.986 | Po 59% |
| 32 | 2.55 to 2.76 | 0.04 | 0.76 | 0.985 | Po 62% |
| 33 | 2.60 to 2.80 | −0.07 | 0.62 | 0.985 | Po 59% |
| 34 | 2.65 to 2.84 | −0.02 | 0.58 | 0.984 | Po 70% |
| 35 | 2.68 to 2.88 | 0.03 | 0.49 | 0.984 | Po 70% |
| 36 | 2.74 to 3.14 | 0.91 | 0.65 | 0.981 | Po 69% |
| 37 | 2.75 to 3.16 | 0.82 | 0.53 | 0.981 | Po 77% |
| 38 | 2.79 to 3.18 | 0.92 | 0.54 | 0.980 | Po 80% |
| 39 | 2.80 to 3.26 | 1.60 | 0.64 | 0.980 | Po 50% |
| 40 | 2.82 to 3.30 | 1.62 | 0.54 | 0.979 | Sr 56% |
| 41 | 2.85 to 3.49 | 1.93 | 0.54 | 0.979 | Sr 67% |
| 42 | 2.91 to 3.53 | 1.83 | 0.70 | 0.978 | Sr 59% |
| 43 | 3.08 to 3.67 | 1.19 | 0.67 | 0.976 | Po 75% |
| 44 | 3.10 to 3.68 | 1.38 | 0.56 | 0.976 | Po 76% |
| 45 | 3.44 to 3.73 | 1.67 | 0.33 | 0.972 | Sr 76% |
| 46 | 3.51 to 3.84 | 1.53 | 0.38 | 0.971 | Sr 73% |
| 47 | 3.67 to 4.27 | 1.76 | 0.24 | 0.968 | Sr 85% |
| 48 | 3.72 to 4.38 | 1.55 | 0.29 | 0.966 | Sr 83% |
| 49 | 4.30 to 5.66 | −0.82 | 0.69 | 0.948 | V 88% |
| 50 | 5.01 to 5.81 | −0.12 | 0.48 | 0.941 | V 87% |
| 51 | 5.91 to 6.02 | 0.61 | 0.43 | 0.927 | V 86% |
| 52 | 6.12 to 6.25 | −0.19 | 0.37 | 0.922 | V 89% |
| 53 | 6.51 to 6.58 | −0.41 | 0.19 | 0.913 | V 89% |
| 54 | 6.55 to 6.63 | 0.22 | 0.36 | 0.912 | V 93% |
| 55 | 6.73 to 6.89 | −0.22 | 0.53 | 0.907 | V 94% |
| 56 | 6.88 to 7.07 | −1.02 | 0.18 | 0.902 | V 95% |
| 57 | 7.00 to 7.57 | −0.38 | 0.29 | 0.895 | V 92% |
| 58 | 7.20 to 7.66 | −0.25 | 0.05 | 0.889 | V 87% |
| 59 | 7.38 to 7.76 | −0.23 | 0.04 | 0.886 | V 86% |
| 60 | 7.86 to 8.18 | −0.59 | 0.06 | 0.873 | V 94% |

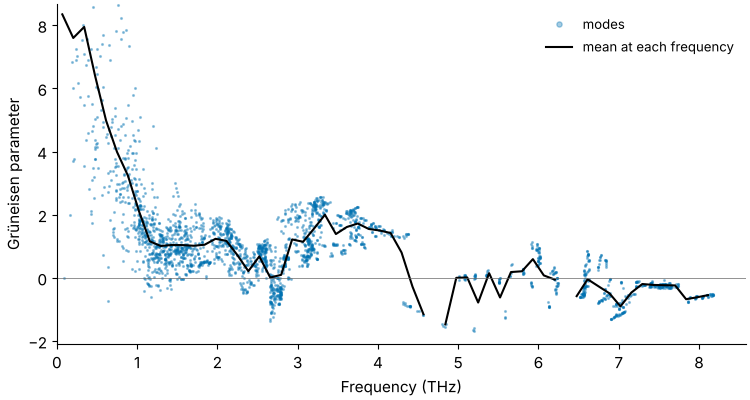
The volume Grüneisen parameters of 2,500 modes of S7 picked at random from the mesh, of which 19 lie outside the plot. A positive one softens as the crystal swells. Modes with a negative one hold 21.1% of the heat capacity at 300 K.

#### Expansion to first order

Warming at a fixed cell builds up a thermal pressure, positive in compression, whose slope with temperature is Σ c·γᵢ/V over the modes, where c is a mode's heat capacity. Letting the cell yield turns that into α = S·Σ c·γ/V. At 300 K, Cv = 2.9172 k per atom and V = 34.953 Å³ per atom, so Cv/V = 1.1523 MPa/K.

| Direction | γ, weighted by heat capacity | Thermal pressure's slope (MPa/K) | α (10⁻⁶/K) |
| --- | --- | --- | --- |
| xx | 1.242 | 1.431 | 12.40 |
| yy | 2.025 | 2.334 | 55.04 |
| zz | 0.148 | 0.170 | −34.51 |
| yz | −0.228 | −0.262 | −24.81 |
| xz | 0.019 | 0.022 | −1.14 |
| xy | −0.136 | −0.157 | −0.80 |

The first three add up to a volume coefficient of 32.9×10⁻⁶/K, and the shears are engineering strains. The tensor's principal values are −36.2, 12.4, 56.7×10⁻⁶/K. Zero-point motion alone swells the static cell by 0.18% in volume. The heat capacity at constant pressure adds T·V·α·C·α, which is 0.1116 k per atom at 300 K.

| T (K) | γ = αBV/Cv | α along a (10⁻⁶/K) | along b | along c | α volume | Volume over the static one (%) | Cp (J/(K mol of atoms)) |
| --- | --- | --- | --- | --- | --- | --- | --- |
| 30 | 0.543 | 9.23 | 36.79 | −22.16 | 15.94 | 0.199 | 9.160 |
| 40 | 0.524 | 10.49 | 42.19 | −23.83 | 20.42 | 0.217 | 12.174 |
| 50 | 0.506 | 11.44 | 45.85 | −25.21 | 23.46 | 0.239 | 14.491 |
| 75 | 0.474 | 12.56 | 50.69 | −26.67 | 27.72 | 0.304 | 18.342 |
| 100 | 0.455 | 12.79 | 52.75 | −26.72 | 29.79 | 0.376 | 20.610 |
| 125 | 0.443 | 12.77 | 53.76 | −26.44 | 30.93 | 0.452 | 22.028 |
| 150 | 0.436 | 12.69 | 54.32 | −26.15 | 31.61 | 0.530 | 22.963 |
| 200 | 0.428 | 12.55 | 54.89 | −25.72 | 32.35 | 0.690 | 24.089 |
| 250 | 0.424 | 12.46 | 55.16 | −25.46 | 32.72 | 0.853 | 24.742 |
| 300 | 0.421 | 12.40 | 55.30 | −25.30 | 32.93 | 1.017 | 25.183 |
| 350 | 0.420 | 12.36 | 55.39 | −25.20 | 33.05 | 1.182 | 25.516 |
| 400 | 0.419 | 12.34 | 55.44 | −25.13 | 33.14 | 1.348 | 25.789 |
| 450 | 0.418 | 12.32 | 55.48 | −25.08 | 33.19 | 1.514 | 26.027 |
| 500 | 0.418 | 12.31 | 55.51 | −25.04 | 33.23 | 1.680 | 26.242 |

Under 30 K the mesh is too coarse for the few modes that count. By 600 K the strain from warming has passed 1.7% in the mean or 3% in one direction, and a theory of first order gives no value.

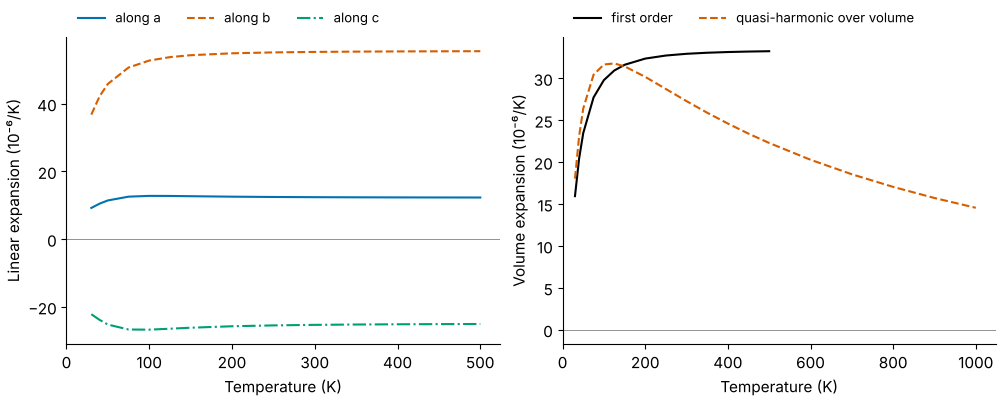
The coefficients of thermal expansion of S7, along the conventional cell's axes to first order (left) and of its volume (right). The first-order curves end before the strain from warming passes 1.7% in the mean or 3% in one direction. The quasi-harmonic curve ends where its least free energy leaves the volumes in the fit, or at 1,000 K.

#### The quasi-harmonic approximation over volume

At each of these volumes the cell's shape and the atoms were relaxed in the static potential, and the phonons were calculated again. Energies are in meV per atom, the static one being measured from the static minimum.

| Change (%) | Volume (Å³/atom) | Static energy | Static pressure (GPa) | Lowest mode (THz) | Mean (THz) | Phonons' free energy at 0 K | 300 K | 600 K | 900 K | In the fit |
| --- | --- | --- | --- | --- | --- | --- | --- | --- | --- | --- |
| 0.0 | 34.953 | 0.00 | 0.000 | 0.06 | 3.043 | 18.88 | −72.38 | −253.89 | −475.62 | yes |
| 1.0 | 35.302 | 0.15 | −0.141 | 0.06 | 3.036 | 18.83 | −72.57 | −254.27 | −476.17 | yes |
| 2.0 | 35.652 | 0.63 | −0.302 | 0.06 | 3.023 | 18.76 | −73.01 | −255.14 | −477.48 | yes |
| 3.5 | 36.176 | 2.02 | −0.548 | 0.05 | 3.005 | 18.64 | −73.45 | −256.01 | −478.78 | yes |
| 5.0 | 36.700 | 4.23 | −0.808 | 0.03 | 2.994 | 18.57 | −73.55 | −256.19 | −479.06 | yes |
| 7.0 | 37.399 | 8.43 | −1.092 | 0.09i | 2.953 | 18.32 | −75.23 | −259.50 | −483.99 | no |
| 9.5 | 38.273 | 12.49 | −0.787 | 0.14i | 2.961 | 18.37 | −75.96 | −260.84 | −485.88 | no |

The scan's 2 volumes below the static one aren't shown, and the fit uses none of them.

Modes that are imaginary or under 0.1 THz are left out of the sums, and take their entropy with them. So the fit uses the longest run of volumes round the static one in which a real lowest mode keeps a third of its frequency, the share that is left out changes by under 0.05%, the cell relaxed, and the results lie on smooth curves.

The static energy is fitted by a third-order Birch–Murnaghan curve, which gives the calculated pressures within 0.01 GPa, and the phonons' free energy by a parabola, which misses it at 300 K by at most 0.121 meV per atom. Their sum F is least at the equilibrium volume. There B = V·∂²F/∂V², α = (∂s/∂V)/B with s the entropy, and Cp = Cv + T·V·B·α².

| T (K) | Volume (Å³/atom) | B (GPa) | α volume (10⁻⁶/K) | The same to first order | Cp (J/(K mol of atoms)) |
| --- | --- | --- | --- | --- | --- |
| 0 | 35.0445 | 15.1 | 0.0 | 0.0 | 0.000 |
| 50 | 35.0676 | 15.4 | 26.4 | 23.5 | 14.405 |
| 75 | 35.0930 | 15.7 | 30.4 | 27.7 | 18.177 |
| 100 | 35.1205 | 16.1 | 31.6 | 29.8 | 20.368 |
| 125 | 35.1485 | 16.4 | 31.8 | 30.9 | 21.711 |
| 150 | 35.1760 | 16.7 | 31.4 | 31.6 | 22.572 |
| 200 | 35.2306 | 17.3 | 30.2 | 32.4 | 23.550 |
| 250 | 35.2822 | 17.9 | 28.7 | 32.7 | 24.054 |
| 300 | 35.3315 | 18.5 | 27.3 | 32.9 | 24.345 |
| 350 | 35.3787 | 19.1 | 25.9 | 33.1 | 24.528 |
| 400 | 35.4233 | 19.7 | 24.6 | 33.1 | 24.650 |
| 450 | 35.4661 | 20.2 | 23.4 | 33.2 | 24.735 |
| 500 | 35.5063 | 20.8 | 22.3 | 33.2 | 24.797 |
| 600 | 35.5819 | 21.9 | 20.3 | none | 24.878 |
| 700 | 35.6509 | 23.0 | 18.5 | none | 24.928 |
| 800 | 35.7143 | 24.1 | 17.0 | none | 24.959 |
| 900 | 35.7728 | 25.2 | 15.7 | none | 24.980 |
| 1000 | 35.8270 | 26.2 | 14.5 | none | 24.994 |

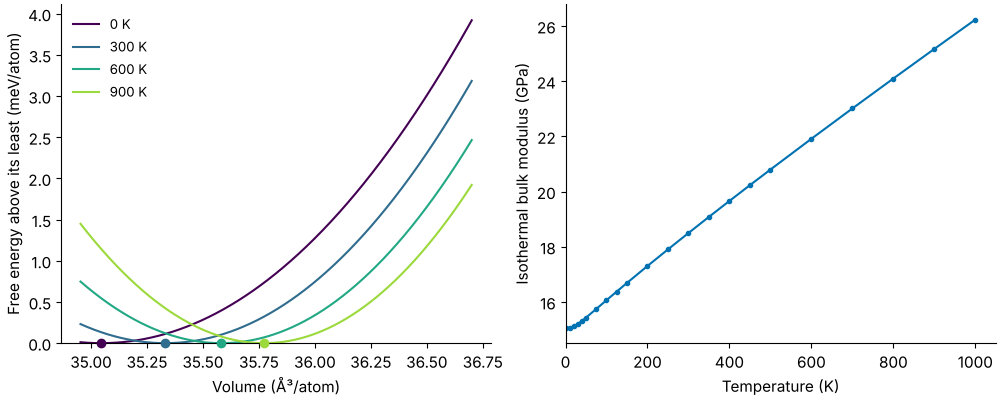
The fitted quasi-harmonic free energy of S7 against volume, each curve measured from its own lowest value, with a dot on each minimum that lies inside the range (left). The bulk modulus is the curvature at the minimum (right). Volumes below the static one aren't shown.

#### Error bars

The first-order calculation was repeated with a supercell of 80 atoms, a mesh of 10×10×4 and strains of ±1.0%. Its lowest mode is 0.07 THz. At 300 K the two runs give the following.

| Run | α along a (10⁻⁶/K) | along b | along c | α volume | γ = αBV/Cv | Static B (GPa) | Cp (J/(K mol of atoms)) | Entropy (J/(K mol of atoms)) |
| --- | --- | --- | --- | --- | --- | --- | --- | --- |
| Main | 12.40 | 55.30 | −25.30 | 32.93 | 0.42 | 14.75 | 25.18 | 48.92 |
| Repeated | 19.32 | 57.42 | −58.55 | 10.94 | 0.14 | 14.56 | 25.34 | 48.98 |

The fit over volume was repeated without an outer volume.

| Fit | B (GPa) | α volume (10⁻⁶/K) |
| --- | --- | --- |
| All volumes | 18.50 | 27.28 |
| Without the largest | 14.33 | 30.63 |

The potential was tested against r²SCAN+rVV10 (with 2 of the cell's spins up and 2 down, and U = 2.20 eV on V, from the calculation of U) in a cell of 20 atoms of S7, at rest and with every atom moved at random by about 0.06 Å along each axis, one way and then the opposite way. The part of the forces that changes sign is harmonic, and the part that keeps its sign is anharmonic.

| Part | DFT's rms force (eV/Å) | The potential's over DFT's, by least squares | Rms miss |
| --- | --- | --- | --- |
| Harmonic | 0.3425 | 0.85 | 30% |
| Anharmonic | 0.0516 | 0.90 | 36% |

Scaling each set of constants to match DFT gives a further row. The expansion goes as the cubic constants over the square of the harmonic ones, γ as their plain ratio, B as the harmonic ones, and the entropy as −1.5R times their logarithm.

| Value | Source | Arithmetic | Change |
| --- | --- | --- | --- |
| Volume expansion, first order (10⁻⁶/K) | supercell, mesh and strain | 10.94 − 32.93 | −21.99 |
| Volume expansion, first order (10⁻⁶/K) | the two theories | 27.28 − 32.93 | −5.65 |
| Volume expansion, first order (10⁻⁶/K) | the overall force ratio to DFT | 32.93 × (0.85²/0.90 − 1) | −6.49 |
| Volume expansion, quasi-harmonic over volume (10⁻⁶/K) | the two theories | 32.93 − 27.28 | 5.65 |
| Volume expansion, quasi-harmonic over volume (10⁻⁶/K) | the fit's range | 30.63 − 27.28 | 3.35 |
| Volume expansion, quasi-harmonic over volume (10⁻⁶/K) | the overall force ratio to DFT | 27.28 × (0.85²/0.90 − 1) | −5.38 |
| Grüneisen parameter, αBV/Cv | supercell, mesh and strain | 0.14 − 0.42 | −0.28 |
| Grüneisen parameter, αBV/Cv | the two theories | −5.65 × 0.0128, which is BV/Cv in 10⁶ K | −0.07 |
| Grüneisen parameter, αBV/Cv | the overall force ratio to DFT | 0.42 × (0.85/0.90 − 1) | −0.02 |
| Cp (J/(K mol of atoms)) | supercell, mesh and strain | 25.34 − 25.18 | 0.16 |
| Cp (J/(K mol of atoms)) | the expansion's bar | 2 × 23.61/105.33 × 0.93, which is Cp − Cv; 105.33 is the sum of the principal expansions without their signs | 0.42 |
| Vibrational entropy (J/(K mol of atoms)) | supercell, mesh and strain | 48.98 − 48.92 | 0.06 |
| Vibrational entropy (J/(K mol of atoms)) | the overall force ratio to DFT | 1.5R × ln 0.85 | −2.03 |
| Static bulk modulus (GPa) | supercell, mesh and strain | 14.56 − 14.75 | −0.19 |
| Static bulk modulus (GPa) | the overall force ratio to DFT | 14.75 × (1/0.85 − 1) | 2.60 |
| Bulk modulus, quasi-harmonic over volume (GPa) | the fit's range | 14.33 − 18.50 | −4.17 |
| Bulk modulus, quasi-harmonic over volume (GPa) | the overall force ratio to DFT | 18.50 × (1/0.85 − 1) | 3.26 |

A value's bar is the root of the sum of the squares of its changes, and at least one in the last place that is printed.

### The polymorph's values

| At 300 K | Value | Error bar | The bar covers |
| --- | --- | --- | --- |
| Volume expansion, first order (10⁻⁶/K) | 32.9 | ±23.6 | supercell, mesh and strain; the two theories; the overall force ratio to DFT |
| Volume expansion, quasi-harmonic over volume (10⁻⁶/K) | 27.3 | ±8.5 | the two theories; the fit's range; the overall force ratio to DFT |
| Grüneisen parameter, αBV/Cv | 0.42 | ±0.29 | supercell, mesh and strain; the two theories; the overall force ratio to DFT |
| Cp (J/(K mol of atoms)) | 25.18 | ±0.45 | supercell, mesh and strain; the expansion's bar |
| Vibrational entropy (J/(K mol of atoms)) | 48.92 | ±2.03 | supercell, mesh and strain; the overall force ratio to DFT |
| Static bulk modulus (GPa) | 14.8 | ±2.6 | supercell, mesh and strain; the overall force ratio to DFT |
| Bulk modulus, quasi-harmonic over volume (GPa) | 18.5 | ±5.3 | the fit's range; the overall force ratio to DFT |
| Cp (J/(g K)) | 0.164 | ±0.003 | supercell, mesh and strain; the expansion's bar |
| Debye temperature of the hot limit, from the mean square frequency (K) | 227 | not calculated | nothing |

The linear expansion of S7 at 300 K, to first order and in 10⁻⁶/K, is:

| Run | Along a | Along b | Along c | Least principal value | Middle | Greatest |
| --- | --- | --- | --- | --- | --- | --- |
| Main | 12.4 | 55.3 | −25.3 | −36.2 | 12.4 | 56.7 |
| Repeated with other settings | 19.3 | 57.4 | −58.6 | −65.9 | 19.3 | 57.5 |

As a test, six supercells were drawn from the harmonic phonons' own distribution of displacements, with zero-point motion. This is the rms force that the harmonic constants miss in them, as a share of the whole, at the first of 100, 300 and 600 K where it passes 40%. A large share need not shift an element's mean frequency much.

| T (K) | All atoms of S7 | V | Sr | Po |
| --- | --- | --- | --- | --- |
| 600 | 38% | 40% | 41% | 37% |

No bar covers anharmonicity beyond the quasi-harmonic level or the functional's error. The test against DFT enters only as overall ratios of the forces in a fixed cell, and strains nothing, so the potential's error can be far over these bars, most of all in the bulk modulus. For these phonons DFT's structure of S7 was relaxed afresh in PET-MAD, which changed it by 0.3% in volume and up to 0.36 Å in an atom's place. The phonons are those of the result, which can differ from the search's structure too. In PET-MAD S7 doesn't keep DFT's structure (P1). Relaxed and then shaken, it falls by a further 1.5 meV per atom to a distorted one (P1), and its phonons are those of that structure. The potential has no spins, so magnetic order, its heat capacity and its coupling to the lattice are left out. For Sr in S7 41% of the rms force isn't harmonic at 600 K, so that element's motion is rough from there. No separate long-range electric term is added to the phonons, so the splitting of longitudinal from transverse optical modes is missing at Γ and rough near it. Values above room temperature assume that the phase survives. The electrons' heat capacity is left out.

The quasi-harmonic bulk modulus rises on warming here, which is suspect. The scan over volume keeps the shape of least static energy at each volume, and not that of least free energy. In another structure, where that was tested by freeing all six strains, it had left the expansion above 300 K too low. So the quasi-harmonic values are rough, most of all when hot.



## Thermal conductivity of the lattice of polymorph S7

The potential here is PET-MAD (pet-mad-s v1.6.0), an open one that learned r²SCAN and covers these elements. It has no spin–orbit coupling, and no bar covers that. Po is given a mass of 208.98, and the heat and damage of radioactive decay are left out.

Phonons carry heat in two ways. Each mode travels as a particle until it is scattered, which gives κ = Σ c·v·v·τ/V from its heat capacity c, group velocity v and lifetime τ. Where branches lie closer together than their widths, heat also passes between them like a wave. That second part, the coherence, comes from the terms of the Green–Kubo formula that join two different branches at one wave vector, each weighted by a Lorentzian of their difference in frequency with the sum of their widths. It is negligible in simple crystals, but its share grows with temperature, and it can dominate in large or soft cells. Both need the modes' widths, and so the cubic part of the energy.

### Polymorph S7

The structure (20 atoms in the primitive cell) is at rest in the potential, and its harmonic constants come from a supercell of 160 atoms.

#### How anharmonic it is

Six supercells were drawn at each temperature from the harmonic phonons' own distribution of displacements, with zero-point motion and without modes under 0.3 THz. The measure is the rms of the force that the harmonic constants miss, over the rms of the whole force. Perturbation theory is taken here to be rough where that passes 0.4.

| T (K) | All atoms | V | Sr | Po |
| --- | --- | --- | --- | --- |
| 100 | 0.166 | 0.148 | 0.184 | 0.174 |
| 300 | 0.275 | 0.277 | 0.299 | 0.270 |
| 600 | 0.385 | 0.395 | 0.408 | 0.374 |

#### Third-order force constants

Each atom of the primitive cell was moved by ±0.03 Å along each axis, together with each atom within 6.62 Å of it, in a supercell of 100 atoms. That took 24,912 supercells. From the force F on a third atom, Φ = −[F(+,+) − F(+,−) − F(−,+) + F(−,−)]/(4h²), where h is the step. The constants were kept for the 12,188 ordered sets of three atoms, the first in the primitive cell, that all lie within that range of one another. They should not depend on the order of the three, and averaging over the orders changed them by 5.27%. They should also sum to zero over any one atom, since moving the whole crystal costs nothing. The cut-off breaks that rule slightly, and restoring it changed them by 3.80%.

#### Widths

A mode decays into two others, or merges with one, at a rate given by the golden rule, and its width is that rate over 2π. The sum runs over a mesh of 324 wave vectors, of which 163 are distinct, with tetrahedra for the conservation of energy. Natural isotopes add a width that doesn't depend on temperature. Widths here are full widths in THz, and a lifetime is τ = 1/(2π × width). These are the optical modes at Γ. The rule fails for a mode that is wider than its frequency, and overstates the isotopes' width in a flat branch. No separate long-range electric term is added to the phonons, so the splitting of longitudinal from transverse optical modes is missing at Γ and rough near it.

| Mode | THz | Width at 100 K | 300 K | 600 K | From isotopes | Lifetime at 300 K (ps) |
| --- | --- | --- | --- | --- | --- | --- |
| 4 | 0.35 | 0.0078 | 0.0238 | 0.0478 | 0.0000 | 6.68 |
| 5 | 0.37 | 0.0074 | 0.0227 | 0.0455 | 0.0000 | 7.01 |
| 6 | 0.65 | 0.0425 | 0.1294 | 0.2591 | 0.0000 | 1.23 |
| 7 | 0.85 | 0.0126 | 0.0387 | 0.0775 | 0.0000 | 4.11 |
| 8 | 0.91 | 0.0165 | 0.0514 | 0.1031 | 0.0000 | 3.10 |
| 9 | 0.99 | 0.0146 | 0.0462 | 0.0930 | 0.0000 | 3.44 |
| 10 | 1.04 | 0.0406 | 0.1243 | 0.2491 | 0.0000 | 1.28 |
| 11 | 1.09 | 0.0155 | 0.0480 | 0.0963 | 0.0000 | 3.32 |
| 12 | 1.13 | 0.0140 | 0.0436 | 0.0876 | 0.0000 | 3.65 |
| 13 | 1.18 | 0.0077 | 0.0239 | 0.0479 | 0.0000 | 6.66 |
| 14 | 1.22 | 0.0101 | 0.0315 | 0.0632 | 0.0000 | 5.06 |
| 15 | 1.24 | 0.0166 | 0.0504 | 0.1009 | 0.0000 | 3.16 |
| 16 | 1.26 | 0.0061 | 0.0192 | 0.0385 | 0.0000 | 8.30 |
| 17 | 1.35 | 0.0246 | 0.0773 | 0.1556 | 0.0000 | 2.06 |
| 18 | 1.37 | 0.0332 | 0.1019 | 0.2043 | 0.0000 | 1.56 |
| 19 | 1.50 | 0.0252 | 0.0768 | 0.1538 | 0.0000 | 2.07 |
| 20 | 1.55 | 0.0439 | 0.1571 | 0.3208 | 0.0000 | 1.01 |
| 21 | 1.58 | 0.0073 | 0.0227 | 0.0456 | 0.0000 | 7.00 |
| 22 | 1.60 | 0.0868 | 0.2607 | 0.5216 | 0.0000 | 0.610 |
| 23 | 1.63 | 0.0153 | 0.0463 | 0.0927 | 0.0000 | 3.44 |
| 24 | 1.73 | 0.0216 | 0.0657 | 0.1317 | 0.0000 | 2.42 |
| 25 | 1.83 | 0.0164 | 0.0570 | 0.1161 | 0.0000 | 2.79 |
| 26 | 2.12 | 0.0211 | 0.0690 | 0.1395 | 0.0000 | 2.31 |
| 27 | 2.17 | 0.0225 | 0.0726 | 0.1466 | 0.0000 | 2.19 |
| 28 | 2.38 | 0.0263 | 0.0786 | 0.1573 | 0.0000 | 2.02 |
| 29 | 2.58 | 0.0328 | 0.0987 | 0.1975 | 0.0016 | 1.59 |
| 30 | 2.61 | 0.0194 | 0.0582 | 0.1165 | 0.0018 | 2.65 |
| 31 | 2.67 | 0.0269 | 0.0796 | 0.1589 | 0.0005 | 1.99 |
| 32 | 2.74 | 0.0209 | 0.0620 | 0.1238 | 0.0010 | 2.53 |
| 33 | 2.81 | 0.0204 | 0.0603 | 0.1205 | 0.0007 | 2.61 |
| 34 | 2.85 | 0.0130 | 0.0415 | 0.0836 | 0.0000 | 3.83 |
| 35 | 2.87 | 0.0160 | 0.0527 | 0.1066 | 0.0000 | 3.02 |
| 36 | 3.13 | 0.0198 | 0.0593 | 0.1188 | 0.0000 | 2.68 |
| 37 | 3.15 | 0.0210 | 0.0637 | 0.1277 | 0.0003 | 2.48 |
| 38 | 3.16 | 0.0330 | 0.0989 | 0.1978 | 0.0002 | 1.61 |
| 39 | 3.17 | 0.0186 | 0.0557 | 0.1114 | 0.0006 | 2.82 |
| 40 | 3.21 | 0.0288 | 0.0842 | 0.1681 | 0.0013 | 1.86 |
| 41 | 3.31 | 0.0175 | 0.0512 | 0.1022 | 0.0010 | 3.05 |
| 42 | 3.40 | 0.0257 | 0.0745 | 0.1486 | 0.0002 | 2.13 |
| 43 | 3.56 | 0.0152 | 0.0441 | 0.0879 | 0.0005 | 3.57 |
| 44 | 3.60 | 0.0174 | 0.0506 | 0.1009 | 0.0011 | 3.08 |
| 45 | 3.63 | 0.0218 | 0.0667 | 0.1337 | 0.0000 | 2.39 |
| 46 | 3.65 | 0.0274 | 0.0833 | 0.1669 | 0.0000 | 1.91 |
| 47 | 3.68 | 0.0220 | 0.0631 | 0.1257 | 0.0037 | 2.38 |
| 48 | 3.76 | 0.0186 | 0.0532 | 0.1060 | 0.0012 | 2.92 |
| 49 | 4.38 | 0.0931 | 0.3091 | 0.6257 | 0.0000 | 0.515 |
| 50 | 5.00 | 0.1448 | 0.4842 | 0.9802 | 0.0000 | 0.329 |
| 51 | 6.02 | 0.0689 | 0.2233 | 0.4507 | 0.0000 | 0.713 |
| 52 | 6.19 | 0.0549 | 0.1744 | 0.3511 | 0.0001 | 0.912 |
| 53 | 6.57 | 0.1553 | 0.4268 | 0.8460 | 0.0004 | 0.373 |
| 54 | 6.60 | 0.0663 | 0.1944 | 0.3880 | 0.0002 | 0.818 |
| 55 | 6.72 | 0.0739 | 0.2168 | 0.4327 | 0.0000 | 0.734 |
| 56 | 6.91 | 0.0688 | 0.1901 | 0.3768 | 0.0001 | 0.837 |
| 57 | 7.10 | 0.0698 | 0.1917 | 0.3798 | 0.0000 | 0.830 |
| 58 | 7.16 | 0.1169 | 0.3161 | 0.6252 | 0.0000 | 0.503 |
| 59 | 7.38 | 0.1014 | 0.2701 | 0.5333 | 0.0000 | 0.589 |
| 60 | 8.18 | 0.1010 | 0.2554 | 0.5010 | 0.0000 | 0.623 |

Over the whole mesh at 300 K, with the branches numbered by frequency and the means weighted by heat capacity:

| Branch | Mean THz | Heat capacity (kJ/(m³ K)) | Mean speed (km/s) | Mean width (THz) | Particle conductivity (mW/(m K)) |
| --- | --- | --- | --- | --- | --- |
| 1 | 0.48 | 19.6 | 0.734 | 0.0588 | 18.8 |
| 2 | 0.56 | 19.7 | 0.770 | 0.0663 | 16.3 |
| 3 | 0.68 | 19.7 | 0.766 | 0.0854 | 15.8 |
| 4 | 0.80 | 19.7 | 0.763 | 0.0768 | 24.1 |
| 5 | 0.88 | 19.7 | 0.700 | 0.0687 | 19.6 |
| 6 | 0.96 | 19.7 | 0.645 | 0.0742 | 26.5 |
| 7 | 1.03 | 19.7 | 0.458 | 0.0689 | 4.7 |
| 8 | 1.10 | 19.7 | 0.323 | 0.0639 | 3.2 |
| 9 | 1.14 | 19.7 | 0.328 | 0.0606 | 3.3 |
| 10 | 1.20 | 19.7 | 0.367 | 0.0611 | 5.7 |
| 11 | 1.25 | 19.7 | 0.540 | 0.0603 | 9.7 |
| 12 | 1.31 | 19.7 | 0.604 | 0.0644 | 13.8 |
| 13 | 1.35 | 19.7 | 0.568 | 0.0823 | 12.7 |
| 14 | 1.41 | 19.7 | 0.531 | 0.0778 | 10.7 |
| 15 | 1.48 | 19.7 | 0.685 | 0.0855 | 18.1 |
| 16 | 1.54 | 19.7 | 0.668 | 0.0788 | 12.9 |
| 17 | 1.58 | 19.6 | 0.809 | 0.0805 | 19.4 |
| 18 | 1.66 | 19.6 | 0.848 | 0.0797 | 18.1 |
| 19 | 1.71 | 19.6 | 1.082 | 0.0684 | 32.8 |
| 20 | 1.79 | 19.6 | 0.736 | 0.0879 | 16.7 |
| 21 | 1.85 | 19.6 | 0.896 | 0.0733 | 17.3 |
| 22 | 1.92 | 19.6 | 1.083 | 0.0673 | 23.6 |
| 23 | 1.97 | 19.6 | 0.984 | 0.0618 | 21.8 |
| 24 | 2.02 | 19.6 | 0.966 | 0.0647 | 23.1 |
| 25 | 2.10 | 19.6 | 0.753 | 0.0654 | 18.8 |
| 26 | 2.17 | 19.6 | 0.339 | 0.0755 | 3.9 |
| 27 | 2.24 | 19.5 | 0.520 | 0.0718 | 8.6 |
| 28 | 2.35 | 19.5 | 0.277 | 0.1032 | 1.4 |
| 29 | 2.49 | 19.5 | 0.261 | 0.0721 | 1.4 |
| 30 | 2.55 | 19.5 | 0.372 | 0.0729 | 3.3 |
| 31 | 2.61 | 19.5 | 0.174 | 0.0705 | 1.0 |
| 32 | 2.65 | 19.5 | 0.421 | 0.0648 | 4.7 |
| 33 | 2.69 | 19.4 | 0.310 | 0.0587 | 3.5 |
| 34 | 2.74 | 19.4 | 0.401 | 0.0592 | 4.1 |
| 35 | 2.79 | 19.4 | 0.253 | 0.0645 | 1.5 |
| 36 | 2.97 | 19.4 | 0.593 | 0.0607 | 9.6 |
| 37 | 3.00 | 19.4 | 0.503 | 0.0706 | 8.3 |
| 38 | 3.05 | 19.4 | 0.494 | 0.0686 | 5.8 |
| 39 | 3.10 | 19.4 | 0.551 | 0.0730 | 6.3 |
| 40 | 3.13 | 19.3 | 0.549 | 0.0759 | 5.2 |
| 41 | 3.19 | 19.3 | 0.666 | 0.0796 | 7.3 |
| 42 | 3.24 | 19.3 | 0.646 | 0.0782 | 7.6 |
| 43 | 3.36 | 19.3 | 0.818 | 0.0702 | 14.6 |
| 44 | 3.40 | 19.3 | 0.768 | 0.0706 | 11.7 |
| 45 | 3.64 | 19.2 | 0.287 | 0.0772 | 1.6 |
| 46 | 3.69 | 19.2 | 0.386 | 0.0871 | 2.5 |
| 47 | 3.89 | 19.1 | 0.746 | 0.1320 | 5.2 |
| 48 | 4.04 | 19.1 | 0.877 | 0.1483 | 7.4 |
| 49 | 5.01 | 18.7 | 1.902 | 0.3766 | 10.5 |
| 50 | 5.34 | 18.6 | 0.913 | 0.3159 | 3.6 |
| 51 | 5.96 | 18.3 | 0.358 | 0.2736 | 0.6 |
| 52 | 6.19 | 18.2 | 0.343 | 0.2106 | 0.9 |
| 53 | 6.56 | 18.0 | 0.076 | 0.2356 | 0.0 |
| 54 | 6.60 | 18.0 | 0.098 | 0.1899 | 0.1 |
| 55 | 6.82 | 17.9 | 0.335 | 0.2182 | 0.7 |
| 56 | 6.98 | 17.8 | 0.246 | 0.2046 | 0.3 |
| 57 | 7.24 | 17.7 | 0.837 | 0.2211 | 4.1 |
| 58 | 7.46 | 17.6 | 0.543 | 0.2620 | 1.2 |
| 59 | 7.59 | 17.5 | 0.386 | 0.2666 | 0.6 |
| 60 | 8.05 | 17.2 | 0.435 | 0.2934 | 0.7 |

The heat capacity comes to 1.15 MJ/(m³ K), and the last column to 0.557 W/(m K). The mean mode moves at 0.59 km/s and has a width of 0.11 THz, against a mean spacing between branches of 8.18/60 = 0.14 THz. Weighted by the particle conductivity, the median speed is 1.33 km/s, the median lifetime 3.0 ps and the median mean free path 3.9 nm.

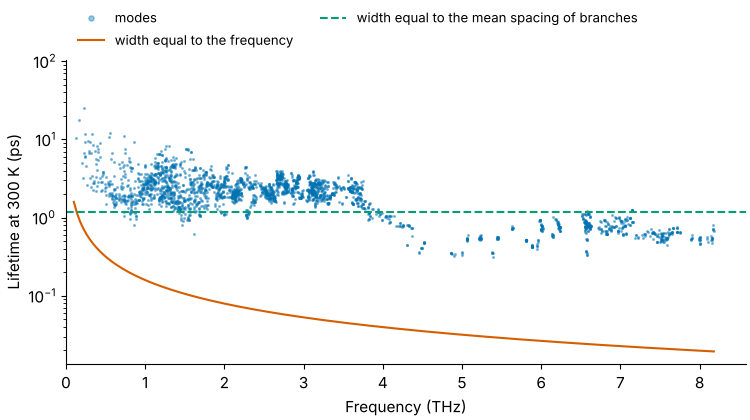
The lifetimes at 300 K of 2,500 modes of S7, picked at random from the mesh's distinct wave vectors. Modes below the dashed line overlap their neighbours, as do some above it where branches crowd. Below the solid line a mode would hardly oscillate, and none of those drawn lies there.

#### The conductivity

Conductivities are in W/(m K). x, y and z are the Cartesian axes in which the conventional cell's unit vectors are a = (1.000, 0.005, −0.021), b = (−0.002, 1.000, −0.011), c = (−0.089, −0.206, 0.975).

| T (K) | xx | yy | zz | yz | xz | xy | Mean as particles | Mean between branches | Mean in total | Width ÷ frequency, capped at 100%, mean by heat capacity |
| --- | --- | --- | --- | --- | --- | --- | --- | --- | --- | --- |
| 50 | 6.244 | 2.409 | 0.208 | −0.026 | −0.125 | 0.030 | 2.858 | 0.095 | 2.954 | 0.8% |
| 100 | 3.799 | 1.337 | 0.120 | −0.014 | −0.076 | 0.016 | 1.603 | 0.149 | 1.752 | 1.5% |
| 150 | 2.741 | 0.946 | 0.095 | −0.009 | −0.055 | 0.012 | 1.096 | 0.164 | 1.261 | 2.2% |
| 200 | 2.166 | 0.743 | 0.085 | −0.007 | −0.043 | 0.009 | 0.830 | 0.168 | 0.998 | 2.9% |
| 300 | 1.556 | 0.537 | 0.077 | −0.004 | −0.031 | 0.007 | 0.557 | 0.166 | 0.723 | 4.4% |
| 400 | 1.234 | 0.432 | 0.076 | −0.002 | −0.024 | 0.005 | 0.419 | 0.162 | 0.581 | 5.8% |
| 500 | 1.034 | 0.369 | 0.077 | −0.001 | −0.020 | 0.004 | 0.336 | 0.158 | 0.493 | 7.3% |
| 600 | 0.897 | 0.327 | 0.078 | 0.000 | −0.017 | 0.004 | 0.280 | 0.154 | 0.434 | 8.7% |
| 750 | 0.757 | 0.286 | 0.081 | 0.000 | −0.014 | 0.003 | 0.224 | 0.151 | 0.375 | 10.9% |
| 900 | 0.661 | 0.259 | 0.085 | 0.001 | −0.012 | 0.003 | 0.187 | 0.148 | 0.335 | 13.1% |

At 300 K the principal values are 0.0766, 0.537 and 1.56, and the terms between branches give 23% of the mean. From 300 to 600 K the mean goes as T to the power −0.74, where particles with a classical heat capacity would give −1. The value at 50 K hangs on few modes, and is the least sure.

With the heat capacity C, the mean conductivity gives the diffusivity κ/C, which sets how fast a change of temperature spreads, and the effusivity √(κC), which sets how much heat a surface takes up.

| T (K) | κ (W/(m K)) | C (MJ/(m³ K)) | Diffusivity (mm²/s) | Effusivity (W √s/(m² K)) |
| --- | --- | --- | --- | --- |
| 100 | 1.75 | 0.966 | 1.81 | 1300 |
| 300 | 0.723 | 1.15 | 0.628 | 910 |
| 600 | 0.434 | 1.18 | 0.369 | 710 |

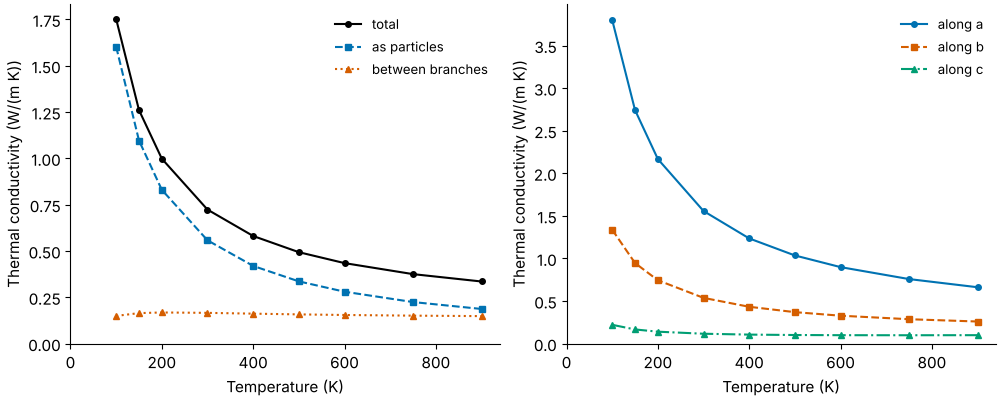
The lattice's thermal conductivity of S7, from the first run (on a mesh, with Lorentzian lines), as the mean over directions with its two parts (left), and in total along the conventional cell's axes (right).

#### Which phonons carry it

| Frequency (THz) | Particle conductivity at 300 K (mW/(m K)) |
| --- | --- |
| 0.00 to 0.41 | 23.8 |
| 0.41 to 0.82 | 81.3 |
| 0.82 to 1.23 | 31.8 |
| 1.23 to 1.64 | 104.3 |
| 1.64 to 2.05 | 124.3 |
| 2.05 to 2.45 | 56.6 |
| 2.45 to 2.86 | 20.3 |
| 2.86 to 3.27 | 50.9 |
| 3.27 to 3.68 | 27.2 |
| 3.68 to 4.09 | 11.4 |
| 4.09 to 4.50 | 3.3 |
| 4.50 to 4.91 | 4.7 |
| 4.91 to 5.32 | 1.5 |
| 5.32 to 5.73 | 6.6 |
| 5.73 to 6.14 | 0.9 |
| 6.14 to 6.55 | 0.9 |
| 6.55 to 6.96 | 0.9 |
| 6.96 to 7.36 | 4.3 |
| 7.36 to 7.77 | 1.9 |
| 7.77 to 8.18 | 0.7 |

| Mean free path up to (nm) | Share of the particle conductivity |
| --- | --- |
| 0.24 | 0.3% |
| 0.48 | 1.6% |
| 0.96 | 6.9% |
| 1.9 | 21.8% |
| 3.9 | 49.3% |
| 7.7 | 81.5% |
| 15 | 95.7% |
| 31 | 99.8% |

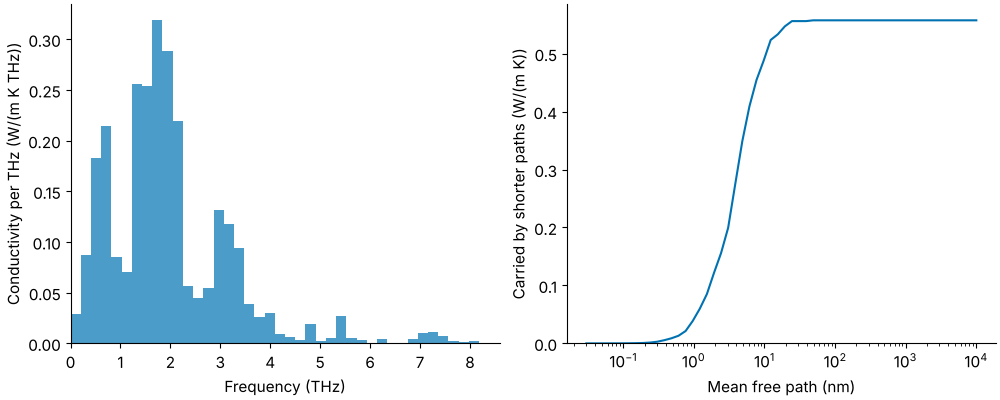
Which phonons of S7 carry the particle part of the conductivity at 300 K, by frequency (left) and accumulated over mean free path (right). Half of it comes from under 1.8 THz, and half from paths shorter than 3.9 nm.

Walls a distance L apart add a rate of about v/L to each mode. This is the mean conductivity with them, taking the terms between branches as unchanged, beside that of an isotopically pure crystal.

| T (K) | Large crystal | L = 10 nm | L = 30 nm | L = 100 nm | L = 1,000 nm | No isotopes |
| --- | --- | --- | --- | --- | --- | --- |
| 100 | 1.75 | 0.879 | 1.25 | 1.54 | 1.73 | 1.76 |
| 300 | 0.723 | 0.558 | 0.649 | 0.697 | 0.720 | 0.724 |
| 600 | 0.434 | 0.383 | 0.414 | 0.428 | 0.434 | 0.435 |

#### Convergence

At 300 K, as means over directions in W/(m K):

| Run | Wave vectors | Range of the constants (Å) | As particles | Between branches | Total |
| --- | --- | --- | --- | --- | --- |
| Main | 324 | 6.62 | 0.557 | 0.166 | 0.723 |
| Coarser mesh | 147 | 6.62 | 0.549 | 0.155 | 0.704 |
| Coarser mesh and shorter range | 147 | 5.43 | 0.682 | 0.156 | 0.838 |

The bar below also uses the test against r²SCAN+rVV10 that was made for the thermal expansion, in which the potential's harmonic forces were 0.85 times DFT's, and its anharmonic ones 0.90 times.

The runs' differences give an error bar on the mean at 300 K. Where the finer mesh gives more, what a mesh misses is taken to go as its spacing. The particle part goes as the harmonic constants to the power 3.5, over the square of the cubic ones, and the coherence roughly as the root of the harmonic ones. Scaling each set to match DFT's forces gives the last two rows.

| Source | Arithmetic | Change (W/(m K)) |
| --- | --- | --- |
| Mesh, carried on to an endless one | (0.723 − 0.704)/(∛(324/147) − 1) | 0.063 |
| Range of the constants | 0.838 − 0.704 | 0.134 |
| The potential against DFT, in the particle part | 0.557 × (0.90²/0.85^3.5 − 1) | 0.240 |
| The potential against DFT, in the coherence | 0.166 × (1/√0.85 − 1) | 0.014 |

The root of the sum of their squares is 0.282 W/(m K).

A finite mesh misses the longest sound waves, and relaxation times treat collisions that keep the crystal momentum as if they resisted the flow. Both tend to make the value too low, and leaving out four-phonon scattering and defects makes it too high.

### The polymorph's values

At 300 K the mean is 0.7 ± 0.3 W/(m K). That bar is the mean's alone, and covers the mesh and the range of the third-order constants, and the potential's difference from DFT. It doesn't cover the harmonic supercell's size, four-phonon scattering, the shift of frequencies with temperature or defects, which may matter more.

At 300 K S7 conducts 1.56, 0.537 and 0.116 W/(m K) along its conventional axes a, b and c. Half of its particle part comes from mean free paths under 3.9 nm, and grains of 30 nm would bring the mean down to 0.649 W/(m K).

In S7 a shorter range for the third-order constants changes the value by 19%, so it isn't converged in that range. This is the lattice's part alone. If it is a metal, as in the DFT that relaxed it, the electrons carry heat too and scatter the phonons, and both are left out. For these phonons DFT's structure of S7 was relaxed afresh in PET-MAD, which changed it by 0.3% in volume and up to 0.36 Å in an atom's place. The phonons are those of the result, which can differ from the search's structure too. In PET-MAD S7 doesn't keep DFT's structure (P1). Relaxed and then shaken, it falls by a further 1.5 meV per atom to a distorted one (P1), and its phonons are those of that structure. The potential has no spins, so magnetic order, its heat capacity and its coupling to the lattice are left out. For Sr in S7 41% of the rms force isn't harmonic at 600 K, so that element's motion is rough from there. No separate long-range electric term is added to the phonons, so the splitting of longitudinal from transverse optical modes is missing at Γ and rough near it. The values are for a perfect crystal, and assume that the phase survives at each temperature.



## Local structure and the atoms' vibrations of polymorph S7

The potential here is PET-MAD (pet-mad-s v1.6.0), an open one that learned r²SCAN and covers these elements. It has no spin–orbit coupling, and no bar covers that. Po is given a mass of 208.98, and the heat and damage of radioactive decay are left out.

Total scattering and X-ray absorption fine structure see distances between atoms, blurred by vibration. Neighbours tend to move together, so the blur is less than their separate motions would give. For two atoms joined by the unit vector d, the mean square relative displacement is σ² = d·U₁·d + d·U₂·d − 2⟨(d·u₁)(d·u₂)⟩, where U is an atom's own mean square displacement and the last term is summed over all the phonons with their phases.

### Polymorph S7

The phonons are PET-MAD's, from a supercell of 160 atoms and a mesh of 12×12×6 wave vectors. Distances are those of its static structure, with no thermal expansion.

#### Near contacts

Each row is a set of contacts that symmetry makes equal, in the first shell of its two elements. Two elements are listed if their shortest distance is within 1.25 times the larger of their nearest-neighbour distances. A shell ends at the widest gap in their distances that begins within 1.35 times the shortest. σ² is in Å². The last column is the share of the two atoms' separate motion at 300 K that their moving together removes.

| Pair | Length (Å) | In the primitive cell | σ² at 20 K | σ² at 100 K | σ² at 200 K | σ² at 300 K | σ² at 450 K | σ² at 600 K | Correlation |
| --- | --- | --- | --- | --- | --- | --- | --- | --- | --- |
| V–V | 2.690 | 1 | 0.0041 | 0.0065 | 0.0109 | 0.0157 | 0.0231 | 0.0307 | 62% |
| V–V | 2.696 | 1 | 0.0041 | 0.0065 | 0.0110 | 0.0159 | 0.0235 | 0.0311 | 61% |
| V–V | 2.701 | 1 | 0.0038 | 0.0057 | 0.0095 | 0.0136 | 0.0200 | 0.0264 | 59% |
| V–V | 2.743 | 1 | 0.0040 | 0.0065 | 0.0110 | 0.0159 | 0.0233 | 0.0309 | 57% |
| V–V | 3.342 | 1 | 0.0039 | 0.0056 | 0.0092 | 0.0132 | 0.0193 | 0.0255 | 58% |
| V–V | 3.346 | 1 | 0.0039 | 0.0057 | 0.0093 | 0.0133 | 0.0195 | 0.0258 | 57% |
| V–V | 3.348 | 1 | 0.0039 | 0.0056 | 0.0091 | 0.0130 | 0.0191 | 0.0253 | 58% |
| V–V | 3.351 | 1 | 0.0040 | 0.0058 | 0.0096 | 0.0138 | 0.0202 | 0.0268 | 56% |
| V–Po | 2.687 | 1 | 0.0019 | 0.0024 | 0.0037 | 0.0051 | 0.0074 | 0.0098 | 88% |
| V–Po | 2.691 | 1 | 0.0020 | 0.0025 | 0.0037 | 0.0052 | 0.0075 | 0.0099 | 88% |
| V–Po | 2.691 | 1 | 0.0020 | 0.0024 | 0.0037 | 0.0051 | 0.0074 | 0.0097 | 88% |
| V–Po | 2.694 | 1 | 0.0020 | 0.0025 | 0.0037 | 0.0051 | 0.0074 | 0.0098 | 88% |
| V–Po | 2.739 | 1 | 0.0023 | 0.0031 | 0.0049 | 0.0070 | 0.0102 | 0.0134 | 80% |
| V–Po | 2.742 | 1 | 0.0023 | 0.0031 | 0.0049 | 0.0070 | 0.0102 | 0.0135 | 80% |
| V–Po | 2.751 | 1 | 0.0023 | 0.0031 | 0.0050 | 0.0071 | 0.0104 | 0.0138 | 78% |
| V–Po | 2.751 | 1 | 0.0023 | 0.0032 | 0.0051 | 0.0073 | 0.0107 | 0.0142 | 81% |
| V–Po | 2.752 | 1 | 0.0021 | 0.0026 | 0.0039 | 0.0055 | 0.0080 | 0.0106 | 84% |
| V–Po | 2.754 | 1 | 0.0024 | 0.0032 | 0.0052 | 0.0074 | 0.0108 | 0.0143 | 81% |
| V–Po | 2.756 | 1 | 0.0023 | 0.0032 | 0.0051 | 0.0073 | 0.0106 | 0.0140 | 78% |
| V–Po | 2.758 | 1 | 0.0021 | 0.0027 | 0.0041 | 0.0057 | 0.0083 | 0.0109 | 84% |
| V–Po | 2.759 | 1 | 0.0021 | 0.0026 | 0.0040 | 0.0055 | 0.0080 | 0.0106 | 84% |
| V–Po | 2.759 | 1 | 0.0021 | 0.0026 | 0.0040 | 0.0056 | 0.0081 | 0.0107 | 84% |
| V–Po | 2.761 | 1 | 0.0021 | 0.0027 | 0.0042 | 0.0059 | 0.0085 | 0.0113 | 84% |
| V–Po | 2.761 | 1 | 0.0021 | 0.0027 | 0.0041 | 0.0058 | 0.0085 | 0.0112 | 83% |
| V–Po | 2.762 | 1 | 0.0021 | 0.0027 | 0.0041 | 0.0057 | 0.0083 | 0.0109 | 84% |
| V–Po | 2.767 | 1 | 0.0021 | 0.0027 | 0.0042 | 0.0059 | 0.0086 | 0.0113 | 84% |
| V–Po | 2.767 | 1 | 0.0024 | 0.0033 | 0.0054 | 0.0077 | 0.0113 | 0.0149 | 79% |
| V–Po | 2.775 | 1 | 0.0024 | 0.0034 | 0.0055 | 0.0079 | 0.0116 | 0.0154 | 78% |
| Sr–Po | 3.349 | 1 | 0.0025 | 0.0042 | 0.0075 | 0.0110 | 0.0163 | 0.0216 | 60% |
| Sr–Po | 3.351 | 1 | 0.0025 | 0.0042 | 0.0075 | 0.0110 | 0.0164 | 0.0217 | 60% |
| Sr–Po | 3.352 | 1 | 0.0026 | 0.0043 | 0.0077 | 0.0113 | 0.0168 | 0.0223 | 60% |
| Sr–Po | 3.352 | 1 | 0.0025 | 0.0042 | 0.0075 | 0.0110 | 0.0163 | 0.0216 | 60% |
| Sr–Po | 3.354 | 1 | 0.0026 | 0.0043 | 0.0077 | 0.0114 | 0.0168 | 0.0224 | 60% |
| Sr–Po | 3.355 | 1 | 0.0026 | 0.0043 | 0.0077 | 0.0113 | 0.0168 | 0.0223 | 60% |
| Sr–Po | 3.356 | 1 | 0.0026 | 0.0043 | 0.0076 | 0.0111 | 0.0165 | 0.0220 | 59% |
| Sr–Po | 3.356 | 1 | 0.0026 | 0.0044 | 0.0078 | 0.0114 | 0.0170 | 0.0226 | 60% |
| Sr–Po | 3.359 | 1 | 0.0031 | 0.0054 | 0.0099 | 0.0145 | 0.0216 | 0.0287 | 77% |
| Sr–Po | 3.364 | 1 | 0.0031 | 0.0055 | 0.0100 | 0.0147 | 0.0219 | 0.0291 | 77% |
| Sr–Po | 3.393 | 1 | 0.0029 | 0.0051 | 0.0093 | 0.0137 | 0.0203 | 0.0270 | 60% |
| Sr–Po | 3.399 | 1 | 0.0029 | 0.0052 | 0.0094 | 0.0139 | 0.0206 | 0.0274 | 59% |
| Sr–Po | 3.400 | 1 | 0.0028 | 0.0050 | 0.0091 | 0.0133 | 0.0198 | 0.0263 | 58% |
| Sr–Po | 3.404 | 2 | 0.0028 | 0.0050 | 0.0092 | 0.0135 | 0.0200 | 0.0266 | 57% |
| Sr–Po | 3.406 | 1 | 0.0033 | 0.0061 | 0.0113 | 0.0167 | 0.0249 | 0.0331 | 71% |
| Sr–Po | 3.408 | 1 | 0.0029 | 0.0052 | 0.0095 | 0.0140 | 0.0208 | 0.0276 | 58% |
| Sr–Po | 3.409 | 1 | 0.0028 | 0.0051 | 0.0092 | 0.0136 | 0.0202 | 0.0269 | 56% |
| Sr–Po | 3.409 | 1 | 0.0033 | 0.0061 | 0.0113 | 0.0167 | 0.0248 | 0.0330 | 71% |
| Sr–Po | 3.413 | 1 | 0.0029 | 0.0053 | 0.0097 | 0.0143 | 0.0213 | 0.0283 | 57% |
| Sr–Po | 3.866 | 1 | 0.0048 | 0.0135 | 0.0261 | 0.0389 | 0.0581 | 0.0774 | 28% |
| Sr–Po | 3.887 | 1 | 0.0048 | 0.0135 | 0.0260 | 0.0387 | 0.0579 | 0.0772 | 27% |
| Sr–Po | 3.907 | 1 | 0.0050 | 0.0142 | 0.0274 | 0.0408 | 0.0610 | 0.0812 | 24% |
| Sr–Po | 3.929 | 1 | 0.0051 | 0.0147 | 0.0285 | 0.0425 | 0.0635 | 0.0846 | 22% |
| Sr–Po | 3.978 | 1 | 0.0048 | 0.0135 | 0.0261 | 0.0389 | 0.0582 | 0.0775 | 18% |
| Sr–Po | 3.978 | 1 | 0.0048 | 0.0137 | 0.0265 | 0.0395 | 0.0591 | 0.0788 | 18% |
| Sr–Po | 3.985 | 1 | 0.0047 | 0.0134 | 0.0258 | 0.0384 | 0.0574 | 0.0765 | 16% |
| Sr–Po | 3.994 | 1 | 0.0048 | 0.0135 | 0.0261 | 0.0388 | 0.0581 | 0.0773 | 16% |
| Po–Po | 3.342 | 1 | 0.0018 | 0.0036 | 0.0066 | 0.0097 | 0.0145 | 0.0193 | 67% |
| Po–Po | 3.342 | 1 | 0.0019 | 0.0038 | 0.0070 | 0.0104 | 0.0154 | 0.0205 | 68% |
| Po–Po | 3.342 | 1 | 0.0018 | 0.0037 | 0.0068 | 0.0101 | 0.0150 | 0.0200 | 68% |
| Po–Po | 3.342 | 1 | 0.0019 | 0.0037 | 0.0068 | 0.0101 | 0.0150 | 0.0200 | 67% |
| Po–Po | 3.351 | 1 | 0.0018 | 0.0036 | 0.0067 | 0.0099 | 0.0147 | 0.0195 | 67% |
| Po–Po | 3.351 | 1 | 0.0019 | 0.0037 | 0.0069 | 0.0102 | 0.0152 | 0.0203 | 66% |
| Po–Po | 3.352 | 1 | 0.0020 | 0.0044 | 0.0082 | 0.0121 | 0.0180 | 0.0240 | 63% |
| Po–Po | 3.352 | 1 | 0.0020 | 0.0042 | 0.0079 | 0.0117 | 0.0175 | 0.0233 | 63% |

Where a shell is narrow, a measurement sees its thermal σ² and the static variance of its lengths added together. By kind, and split at any gap of over 0.2 Å, these are:

| Pair | Contacts in the primitive cell | Mean length (Å) | Static variance (Å²) | Thermal σ² at 20 K (Å²) | At 300 K | Range of lengths (Å) | Range of σ² at 300 K |
| --- | --- | --- | --- | --- | --- | --- | --- |
| V–V from 2.69 Å | 4 | 2.708 | 0.0004 | 0.0040 | 0.0153 | 2.690 to 2.743 | 0.0136 to 0.0159 |
| V–V from 3.34 Å | 4 | 3.347 | 0.0000 | 0.0039 | 0.0133 | 3.342 to 3.351 | 0.0130 to 0.0138 |
| V–Po | 20 | 2.744 | 0.0008 | 0.0022 | 0.0062 | 2.687 to 2.775 | 0.0051 to 0.0079 |
| Sr–Po from 3.35 Å | 20 | 3.380 | 0.0006 | 0.0028 | 0.0131 | 3.349 to 3.413 | 0.0110 to 0.0167 |
| Sr–Po from 3.87 Å | 8 | 3.941 | 0.0022 | 0.0049 | 0.0396 | 3.866 to 3.994 | 0.0384 to 0.0425 |
| Po–Po | 8 | 3.347 | 0.0000 | 0.0019 | 0.0105 | 3.342 to 3.352 | 0.0097 to 0.0121 |

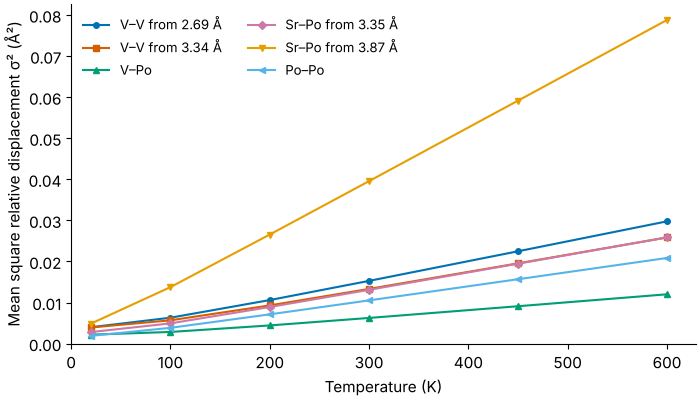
The mean σ² of each kind of near contact in S7. A stiff bond has a small value that rises slowly.

#### Pair distribution

Every pair within 13.5 Å adds a Gaussian of variance σ² at its distance. With ρᵢⱼ(r) the pairs of two elements per Å and per atom, each counted from both of its atoms, ρ the atoms per Å³ and w an element's weight, G(r) = Σ wᵢ·wⱼ·ρᵢⱼ(r)/(⟨w⟩²·r) − 4πr·ρ. Here ρ = 1/34.953. For X-rays w is taken as the atomic number. At 300 K, in 1/Å²:

| r (Å) | X-rays |
| --- | --- |
| 1.20 | −0.43 |
| 1.30 | −0.47 |
| 1.40 | −0.50 |
| 1.50 | −0.54 |
| 1.60 | −0.58 |
| 1.70 | −0.61 |
| 1.80 | −0.65 |
| 1.90 | −0.68 |
| 2.00 | −0.72 |
| 2.10 | −0.75 |
| 2.20 | −0.79 |
| 2.30 | −0.83 |
| 2.40 | −0.86 |
| 2.50 | −0.86 |
| 2.60 | −0.47 |
| 2.70 | 0.62 |
| 2.80 | 0.37 |
| 2.90 | −0.74 |
| 3.00 | −1.04 |
| 3.10 | −0.91 |
| 3.20 | 0.04 |
| 3.30 | 1.76 |
| 3.40 | 1.89 |
| 3.50 | 0.26 |
| 3.60 | −0.76 |
| 3.70 | −0.77 |
| 3.80 | −0.16 |
| 3.90 | 0.81 |
| 4.00 | 1.65 |
| 4.10 | 1.96 |
| 4.20 | 1.60 |
| 4.30 | 0.65 |
| 4.40 | −0.18 |
| 4.50 | −0.33 |
| 4.60 | 0.12 |
| 4.70 | 0.57 |
| 4.80 | 0.35 |
| 4.90 | −0.26 |
| 5.00 | −0.56 |
| 5.10 | −0.45 |
| 5.20 | −0.37 |
| 5.30 | −0.51 |
| 5.40 | −0.66 |
| 5.50 | −0.88 |
| 5.60 | −1.17 |
| 5.70 | −1.24 |
| 5.80 | −1.03 |
| 5.90 | −0.64 |
| 6.00 | −0.09 |
| 6.10 | 0.58 |
| 6.20 | 1.10 |
| 6.30 | 1.11 |
| 6.40 | 0.71 |
| 6.50 | 0.55 |
| 6.60 | 0.83 |
| 6.70 | 0.89 |
| 6.80 | 0.38 |
| 6.90 | −0.34 |
| 7.00 | −0.86 |
| 7.10 | −1.13 |
| 7.20 | −1.16 |
| 7.30 | −0.87 |
| 7.40 | −0.24 |
| 7.50 | 0.44 |
| 7.60 | 0.86 |
| 7.70 | 0.93 |
| 7.80 | 0.67 |
| 7.90 | 0.28 |
| 8.00 | 0.13 |

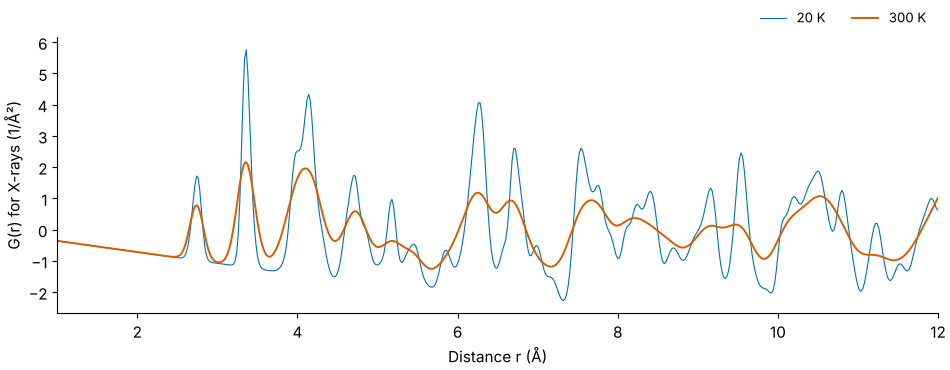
The reduced pair distribution function of S7 at 20 and 300 K, weighted for X-rays. The peaks' widths come from harmonic vibration alone, with no instrument's blur.

#### Kinetic energies and isotopes

An atom's kinetic energy K is half of its share of every mode's energy, and its mean force constant is its mass times its mean square angular frequency. K exceeds the classical 3kT/2 by an amount that, when hot, goes as the force constant over the mass, so among one element's sites the stiffest draws the heavy isotopes most. Modes too soft to count elsewhere are given their classical energy here. For a nominal isotope one unit heavier than the element's mean mass m, whether or not it has one, ln β = (K/kT − 3/2)/(m + 1), to first order in the mass. For the first site below at 300 K that is (42.040/25.852 − 1.5)/(50.94 + 1) = 2.43×10⁻³. Between two phases at equilibrium the difference of their 1000 ln β is the vibrational part of the fractionation, per thousand. In the heaviest elements the nucleus's size matters more.

| Element | Atoms | Nearest neighbour (Å) | K at 20 K (meV) | K at 300 K | K at 600 K | Force constant (N/m) | 1000 ln β at 300 K | At 600 K |
| --- | --- | --- | --- | --- | --- | --- | --- | --- |
| V | 1 | 2.694 | 18.978 | 42.040 | 79.211 | 134 | 2.43 | 0.62 |
| V | 1 | 2.687 | 19.390 | 42.174 | 79.280 | 140 | 2.53 | 0.64 |
| V | 1 | 2.690 | 19.287 | 42.139 | 79.262 | 138 | 2.50 | 0.64 |
| V | 1 | 2.690 | 19.026 | 42.056 | 79.219 | 135 | 2.44 | 0.62 |
| Sr | 1 | 3.349 | 8.843 | 39.505 | 77.921 | 51 | 0.32 | 0.08 |
| Sr | 1 | 3.352 | 8.803 | 39.496 | 77.916 | 50 | 0.31 | 0.08 |
| Sr | 1 | 3.354 | 8.851 | 39.504 | 77.920 | 51 | 0.32 | 0.08 |
| Sr | 1 | 3.351 | 8.825 | 39.501 | 77.919 | 50 | 0.32 | 0.08 |
| Po | 1 | 2.691 | 7.324 | 39.382 | 77.861 | 101 | not calculated | not calculated |
| Po | 1 | 2.739 | 6.801 | 39.251 | 77.793 | 79 | not calculated | not calculated |
| Po | 1 | 2.751 | 6.808 | 39.253 | 77.795 | 79 | not calculated | not calculated |
| Po | 1 | 3.352 | 6.132 | 39.129 | 77.732 | 58 | not calculated | not calculated |
| Po | 1 | 2.751 | 6.795 | 39.248 | 77.792 | 78 | not calculated | not calculated |
| Po | 1 | 2.687 | 7.264 | 39.373 | 77.856 | 100 | not calculated | not calculated |
| Po | 1 | 2.694 | 7.295 | 39.380 | 77.859 | 101 | not calculated | not calculated |
| Po | 1 | 3.349 | 6.080 | 39.120 | 77.728 | 57 | not calculated | not calculated |
| Po | 1 | 2.742 | 6.784 | 39.248 | 77.792 | 78 | not calculated | not calculated |
| Po | 1 | 2.691 | 7.241 | 39.371 | 77.855 | 99 | not calculated | not calculated |
| Po | 1 | 3.354 | 6.131 | 39.129 | 77.732 | 58 | not calculated | not calculated |
| Po | 1 | 3.351 | 6.092 | 39.122 | 77.728 | 57 | not calculated | not calculated |

### Limits

As a test, six supercells were drawn from the harmonic phonons' own distribution of displacements, with zero-point motion. This is the rms force that the harmonic constants miss in them, as a share of the whole, at the first of 100, 300 and 600 K where it passes 40%. A large share need not shift an element's mean frequency much.

| T (K) | All atoms of S7 | V | Sr | Po |
| --- | --- | --- | --- | --- |
| 600 | 38% | 40% | 41% | 37% |

The motion is harmonic, so the peaks are symmetric. These values have no error bar of their own. For these phonons DFT's structure of S7 was relaxed afresh in PET-MAD, which changed it by 0.3% in volume and up to 0.36 Å in an atom's place. The phonons are those of the result, which can differ from the search's structure too. In PET-MAD S7 doesn't keep DFT's structure (P1). Relaxed and then shaken, it falls by a further 1.5 meV per atom to a distorted one (P1), and its phonons are those of that structure. The potential has no spins, so magnetic order, its heat capacity and its coupling to the lattice are left out. For Sr in S7 41% of the rms force isn't harmonic at 600 K, so that element's motion is rough from there. No separate long-range electric term is added to the phonons, so the splitting of longitudinal from transverse optical modes is missing at Γ and rough near it. No neutron scattering length is tabulated for Po in pymatgen, so no G(r) is given for neutrons.
